# Simulated properties of Al5N3P2O12, polymorph S3

The nominal charges in Al5N3P2O12 are Al +3, N +5, P -3 and O -2. A structure search gave the polymorphs and their orderings their names. “The learned potential” is the interatomic potential of that search. Our DFT code, like VASP, is a plane-wave DFT code. These logs supplement a report on the compound, whose other calculations supply the inputs that aren't derived here.

S3, an ordered state, as relaxed in r²SCAN+rVV10 with no U, in fractional coordinates:
P1; a 7.383, b 8.825, c 9.585, α 80.8, β 71.0, γ 71.9
Al 0.178 0.107 0.296
Al 0.708 0.278 0.040
Al 0.896 0.494 0.356
Al 0.444 0.177 0.953
Al 0.012 0.660 0.587
Al 0.615 0.923 0.126
Al 0.808 0.943 0.825
Al 0.898 0.598 0.022
Al 0.251 0.447 0.178
Al 0.598 0.951 0.643
P 0.061 0.409 0.850
P 0.767 0.063 0.318
P 0.222 0.908 0.591
P 0.539 0.584 0.247
N 0.420 0.582 0.786
N 0.766 0.277 0.668
N 0.243 0.798 0.022
N 0.158 0.921 0.999
N 0.817 0.332 0.557
N 0.571 0.575 0.785
O 0.410 0.876 0.639
O 0.112 0.317 0.298
O 0.646 0.516 0.365
O 0.688 0.510 0.098
O 0.652 0.079 0.482
O 0.726 0.930 0.261
O 0.909 0.308 0.890
O 0.092 0.477 0.689
O 0.371 0.061 0.129
O 0.352 0.532 0.279
O 0.560 0.046 0.802
O 0.707 0.220 0.228
O 0.812 0.815 0.683
O 0.239 0.031 0.459
O 0.015 0.569 0.160
O 0.795 0.797 0.979
O 0.708 0.089 0.981
O 0.254 0.293 0.873
O 0.989 0.026 0.301
O 0.452 0.351 0.036
O 0.209 0.753 0.549
O 0.041 0.978 0.721
O 0.933 0.613 0.458
O 0.501 0.763 0.224
Al has 3 to 5 O at 1.68–1.97 Å; P has 3 or 4 O at 1.51–1.58 Å; N–N contacts of 1.10 Å.
By those neighbours, the Al polyhedra share corners and edges with one another and form sheets; no two P share an anion. All the bonds between cations and anions together form isolated groups and a three-dimensional network.

A calculation below may use another cell or other axes, or relax the structure again.

## Charges and bonding of Al5N3P2O12 in polymorph S3

It is one ordered structure, in space group P1.

Bader's analysis divides space at the surfaces across which the electron density has no gradient, so that each nucleus has a basin. The basins were found in the density of all electrons, rebuilt from the projector-augmented waves, with the weights of Yu and Trinkle in critic2. The smooth valence density was then added up in them, since a grid can't resolve the cusps at the nuclei.

The cell has 44 atoms, and these vectors in Å, which fix the axes x, y and z and all fractional coordinates: a₁ = (7.3834, -0.0117, 0.0112); a₂ = (2.7574, 8.3827, -0.0041); a₃ = (3.1156, 0.5968, 9.0453). The density is that of r²SCAN+rVV10 in VASP at 600 eV, on a 3×2×2 mesh of k-points, and is tabulated on a grid of 128×150×160 points.

```
       N       E                     dE             d eps       ncg     rms          rms(c)
DAV:   1    -0.405339696983E+03   -0.40534E+03   -0.87566E+00  3424   0.181E+01    0.536E+00
DAV:   2    -0.405330134552E+03    0.95624E-02   -0.34824E-01  3648   0.302E+00    0.433E+00
DAV:   3    -0.405336861465E+03   -0.67269E-02   -0.20354E-01  3776   0.192E+00    0.947E-01
DAV:   4    -0.405324132082E+03    0.12729E-01   -0.57217E-02  3704   0.130E+00    0.471E-01
DAV:   5    -0.405324607904E+03   -0.47582E-03   -0.78610E-03  3704   0.390E-01    0.156E-01
DAV:   6    -0.405324470663E+03    0.13724E-03   -0.82284E-04  3712   0.238E-01    0.149E-01
DAV:   7    -0.405324488051E+03   -0.17388E-04   -0.36245E-04  3704   0.104E-01    0.526E-02
DAV:   8    -0.405324468546E+03    0.19505E-04   -0.78963E-05  3400   0.857E-02    0.218E-02
DAV:   9    -0.405324463225E+03    0.53215E-05   -0.46797E-05  2704   0.463E-02
   1 F= -.40532446E+03 E0= -.40532446E+03  d E =-.568309E-16
```

This is critic2's table, with the atoms in order of atomic number. Volumes are in bohr³, each of 0.14818 Å³. The last column has the valence electrons in each basin, and the columns cp, ncp and mult, which label the sites, aren't used. Nor are Pop and Lap, the sums of the whole density and its Laplacian, which the cusps spoil.

```
* Integrated atomic properties
# Integrable properties 1 to 4
# Id   cp   ncp   Name  Z   mult     Volume            Pop             Lap          electrons
  1    1    1      N    7   --   1.04658644E+02  7.00366179E+00 -7.60394504E-02  5.00814598E+00
  2    2    2      N    7   --   9.34810715E+01  6.91135192E+00  1.59296464E-01  4.91122323E+00
  3    3    3      N    7   --   1.08200053E+02  7.03471676E+00  8.42388229E-02  5.04032336E+00
  4    4    4      N    7   --   1.02918131E+02  6.98884287E+00  8.30637112E-02  4.98274591E+00
  5    5    5      N    7   --   9.59577956E+01  7.14063142E+00  3.04536312E-02  5.14001968E+00
  6    6    6      N    7   --   1.00904767E+02  7.00702593E+00 -1.50843546E-01  5.01179558E+00
  7    7    7      O    8   --   1.20716681E+02  9.59540433E+00 -1.05460494E+00  7.58860407E+00
  8    8    8      O    8   --   1.22520767E+02  9.67532852E+00 -7.81005614E-01  7.65478246E+00
  9    9    9      O    8   --   1.23435936E+02  9.57619927E+00 -9.43674210E-01  7.56869119E+00
  10   10   10     O    8   --   9.48212425E+01  9.62196792E+00 -3.90289760E-01  7.61903987E+00
  11   11   11     O    8   --   1.32943890E+02  9.60138789E+00 -1.10089122E-01  7.58170556E+00
  12   12   12     O    8   --   1.13158639E+02  9.59800708E+00 -1.46437026E-01  7.58566196E+00
  13   13   13     O    8   --   1.11450341E+02  9.56857409E+00 -2.44654663E-01  7.56093871E+00
  14   14   14     O    8   --   1.42631991E+02  9.57756242E+00 -5.79901333E-01  7.57064990E+00
  15   15   15     O    8   --   1.07920094E+02  9.68100137E+00  5.75432342E-02  7.65636252E+00
  16   16   16     O    8   --   1.20067373E+02  9.59634904E+00 -1.17321551E+00  7.57709729E+00
  17   17   17     O    8   --   1.12450067E+02  9.67839612E+00 -1.58148223E-01  7.64254654E+00
  18   18   18     O    8   --   1.12800854E+02  9.60108763E+00 -3.96133106E-01  7.59065135E+00
  19   19   19     O    8   --   1.11188075E+02  9.69713130E+00 -1.13191408E-01  7.65639807E+00
  20   20   20     O    8   --   1.24311805E+02  9.58878825E+00 -5.46634426E-01  7.58474140E+00
  21   21   21     O    8   --   1.13335363E+02  9.68871926E+00 -1.68047532E-01  7.65709185E+00
  22   22   22     O    8   --   1.13669592E+02  9.67824752E+00 -2.13252340E-01  7.66038790E+00
  23   23   23     O    8   --   9.12533944E+01  9.70116397E+00  2.88321141E-01  7.66871830E+00
  24   24   24     O    8   --   1.24545095E+02  9.59306606E+00  5.85844772E-02  7.57983480E+00
  25   25   25     O    8   --   1.18990043E+02  9.62706014E+00 -1.07597778E+00  7.59124610E+00
  26   26   26     O    8   --   1.04387062E+02  9.68954321E+00  3.76373007E-01  7.65589567E+00
  27   27   27     O    8   --   1.17724191E+02  9.60377429E+00 -2.49288386E-01  7.57889889E+00
  28   28   28     O    8   --   1.15092029E+02  9.57871717E+00 -1.05113825E-01  7.57476627E+00
  29   29   29     O    8   --   1.35627157E+02  9.63496722E+00 -4.15832251E-01  7.60048527E+00
  30   30   30     O    8   --   1.06056920E+02  9.58479817E+00  4.83271463E-01  7.57241071E+00
  31   31   31     Al   13  --   2.48233983E+01  1.05764196E+01  9.41770581E-01  4.93327554E-01
  32   32   32     Al   13  --   2.41976474E+01  1.02972457E+01  1.80082701E-01  4.83752227E-01
  33   33   33     Al   13  --   2.42986113E+01  1.05476566E+01  6.19605485E-01  4.98281183E-01
  34   34   34     Al   13  --   2.41271332E+01  1.02989305E+01 -1.28679351E-01  4.82804209E-01
  35   35   35     Al   13  --   2.55790287E+01  1.04468001E+01  4.61584886E-01  4.97194302E-01
  36   36   36     Al   13  --   2.32859691E+01  1.03964866E+01  2.47139989E-01  4.84736614E-01
  37   37   37     Al   13  --   2.35689682E+01  1.03486129E+01 -1.08905507E-02  4.88670025E-01
  38   38   38     Al   13  --   2.94721544E+01  1.04266620E+01  3.96388889E-01  5.94861359E-01
  39   39   39     Al   13  --   2.57778501E+01  1.03992463E+01  8.72916760E-02  5.07713689E-01
  40   40   40     Al   13  --   2.60606445E+01  1.03640461E+01  5.71485439E-01  4.98072765E-01
  41   41   41     P    15  --   7.12960218E+01  1.28223308E+01  4.76340778E-01  2.69183191E+00
  42   42   42     P    15  --   1.94806677E+01  1.10771871E+01  1.60470750E+00  1.19445765E+00
  43   43   43     P    15  --   1.98082061E+01  1.09711365E+01  1.22934170E+00  1.19818703E+00
  44   44   44     P    15  --   1.92465705E+01  1.09895565E+01  7.95058761E-01  1.21424899E+00
------------------------------------------------------------------------------------------------
  Sum                            3.77824194E+03  4.23085790E+02 -1.24966704E-12  2.24000000E+02
```

critic2 took 13.8 s, reading the grids included, with 16 threads (AMD EPYC).

The basins hold 224.000 of the cell's 224 valence electrons, and fill 559.88 of its 559.88 Å³. An atom's charge is the valence count that the calculation gives it, less the electrons N in its basin. Its radius is that of a sphere of the basin's volume.

| Site | Atoms | Fractional position | Valence | N | Charge (e) | Volume (Å³) | Radius (Å) |
| --- | --- | --- | --- | --- | --- | --- | --- |
| Al1 | 1 | 0.178 0.107 0.296 | 3 | 0.493 | +2.507 | 3.68 | 0.96 |
| Al2 | 1 | 0.708 0.278 0.040 | 3 | 0.484 | +2.516 | 3.59 | 0.95 |
| Al3 | 1 | 0.896 0.494 0.356 | 3 | 0.498 | +2.502 | 3.60 | 0.95 |
| Al4 | 1 | 0.444 0.177 0.953 | 3 | 0.483 | +2.517 | 3.58 | 0.95 |
| Al5 | 1 | 0.012 0.660 0.587 | 3 | 0.497 | +2.503 | 3.79 | 0.97 |
| Al6 | 1 | 0.615 0.923 0.126 | 3 | 0.485 | +2.515 | 3.45 | 0.94 |
| Al7 | 1 | 0.808 0.943 0.825 | 3 | 0.489 | +2.511 | 3.49 | 0.94 |
| Al8 | 1 | 0.898 0.598 0.022 | 3 | 0.595 | +2.405 | 4.37 | 1.01 |
| Al9 | 1 | 0.251 0.447 0.178 | 3 | 0.508 | +2.492 | 3.82 | 0.97 |
| Al10 | 1 | 0.598 0.951 0.643 | 3 | 0.498 | +2.502 | 3.86 | 0.97 |
| P1 | 1 | 0.061 0.409 0.850 | 5 | 2.692 | +2.308 | 10.56 | 1.36 |
| P2 | 1 | 0.767 0.063 0.318 | 5 | 1.194 | +3.806 | 2.89 | 0.88 |
| P3 | 1 | 0.222 0.908 0.591 | 5 | 1.198 | +3.802 | 2.94 | 0.89 |
| P4 | 1 | 0.539 0.584 0.247 | 5 | 1.214 | +3.786 | 2.85 | 0.88 |
| N1 | 1 | 0.420 0.582 0.786 | 5 | 5.008 | -0.008 | 15.51 | 1.55 |
| N2 | 1 | 0.766 0.277 0.668 | 5 | 4.911 | +0.089 | 13.85 | 1.49 |
| N3 | 1 | 0.243 0.798 0.022 | 5 | 5.040 | -0.040 | 16.03 | 1.56 |
| N4 | 1 | 0.158 0.921 0.999 | 5 | 4.983 | +0.017 | 15.25 | 1.54 |
| N5 | 1 | 0.817 0.332 0.557 | 5 | 5.140 | -0.140 | 14.22 | 1.50 |
| N6 | 1 | 0.571 0.575 0.785 | 5 | 5.012 | -0.012 | 14.95 | 1.53 |
| O1 | 1 | 0.410 0.876 0.639 | 6 | 7.589 | -1.589 | 17.89 | 1.62 |
| O2 | 1 | 0.112 0.317 0.298 | 6 | 7.655 | -1.655 | 18.16 | 1.63 |
| O3 | 1 | 0.646 0.516 0.365 | 6 | 7.569 | -1.569 | 18.29 | 1.63 |
| O4 | 1 | 0.688 0.510 0.098 | 6 | 7.619 | -1.619 | 14.05 | 1.50 |
| O5 | 1 | 0.652 0.079 0.482 | 6 | 7.582 | -1.582 | 19.70 | 1.68 |
| O6 | 1 | 0.726 0.930 0.261 | 6 | 7.586 | -1.586 | 16.77 | 1.59 |
| O7 | 1 | 0.909 0.308 0.890 | 6 | 7.561 | -1.561 | 16.52 | 1.58 |
| O8 | 1 | 0.092 0.477 0.689 | 6 | 7.571 | -1.571 | 21.14 | 1.72 |
| O9 | 1 | 0.371 0.061 0.129 | 6 | 7.656 | -1.656 | 15.99 | 1.56 |
| O10 | 1 | 0.352 0.532 0.279 | 6 | 7.577 | -1.577 | 17.79 | 1.62 |
| O11 | 1 | 0.560 0.046 0.802 | 6 | 7.643 | -1.643 | 16.66 | 1.58 |
| O12 | 1 | 0.707 0.220 0.228 | 6 | 7.591 | -1.591 | 16.72 | 1.59 |
| O13 | 1 | 0.812 0.815 0.683 | 6 | 7.656 | -1.656 | 16.48 | 1.58 |
| O14 | 1 | 0.239 0.031 0.459 | 6 | 7.585 | -1.585 | 18.42 | 1.64 |
| O15 | 1 | 0.015 0.569 0.160 | 6 | 7.657 | -1.657 | 16.79 | 1.59 |
| O16 | 1 | 0.795 0.797 0.979 | 6 | 7.660 | -1.660 | 16.84 | 1.59 |
| O17 | 1 | 0.708 0.089 0.981 | 6 | 7.669 | -1.669 | 13.52 | 1.48 |
| O18 | 1 | 0.254 0.293 0.873 | 6 | 7.580 | -1.580 | 18.46 | 1.64 |
| O19 | 1 | 0.989 0.026 0.301 | 6 | 7.591 | -1.591 | 17.63 | 1.61 |
| O20 | 1 | 0.452 0.351 0.036 | 6 | 7.656 | -1.656 | 15.47 | 1.55 |
| O21 | 1 | 0.209 0.753 0.549 | 6 | 7.579 | -1.579 | 17.44 | 1.61 |
| O22 | 1 | 0.041 0.978 0.721 | 6 | 7.575 | -1.575 | 17.05 | 1.60 |
| O23 | 1 | 0.933 0.613 0.458 | 6 | 7.601 | -1.601 | 20.10 | 1.69 |
| O24 | 1 | 0.501 0.763 0.224 | 6 | 7.572 | -1.572 | 15.72 | 1.55 |

For an error bar the charges were found again in r²SCAN with lighter settings: 500 eV, a 2×1×1 mesh, a grid of 108×128×144 points and no rVV10.

```
* Integrated atomic properties
# Integrable properties 1 to 4
# Id   cp   ncp   Name  Z   mult     Volume            Pop             Lap          electrons
  1    1    1      N    7   --   1.04474795E+02  6.98543251E+00 -1.42801922E-01  5.00236786E+00
  2    2    2      N    7   --   9.35426001E+01  6.91303949E+00  4.55674161E-02  4.92186680E+00
  3    3    3      N    7   --   1.08318073E+02  7.03520219E+00 -6.26803692E-02  5.02864044E+00
  4    4    4      N    7   --   1.03260319E+02  7.06916960E+00 -4.96274720E-01  4.99452539E+00
  5    5    5      N    7   --   9.60769650E+01  7.11741310E+00  2.03695587E-02  5.12951468E+00
  6    6    6      N    7   --   1.00670320E+02  7.00347710E+00  1.46838845E-01  5.01591136E+00
  7    7    7      O    8   --   1.20368891E+02  9.65094458E+00 -1.67317683E+00  7.58414353E+00
  8    8    8      O    8   --   1.22400356E+02  9.68919747E+00 -4.28518798E-01  7.65186208E+00
  9    9    9      O    8   --   1.23224635E+02  9.58685691E+00 -1.93797316E+00  7.56535621E+00
  10   10   10     O    8   --   9.47445956E+01  9.61940046E+00 -5.63960218E-02  7.61621744E+00
  11   11   11     O    8   --   1.33094985E+02  9.58003382E+00  1.38779241E-01  7.57950151E+00
  12   12   12     O    8   --   1.12989706E+02  9.59156622E+00 -2.89323495E-01  7.58246531E+00
  13   13   13     O    8   --   1.11272920E+02  9.55568012E+00 -6.87725583E-02  7.55696178E+00
  14   14   14     O    8   --   1.42905293E+02  9.66590701E+00 -1.64889160E-01  7.56865268E+00
  15   15   15     O    8   --   1.07662020E+02  9.68579252E+00  3.29896629E-02  7.65418952E+00
  16   16   16     O    8   --   1.19652406E+02  9.71542019E+00 -1.84729359E+00  7.57331294E+00
  17   17   17     O    8   --   1.12249425E+02  9.65906476E+00  5.38081070E-01  7.64125467E+00
  18   18   18     O    8   --   1.12632245E+02  9.60948844E+00 -2.66909443E-03  7.58772676E+00
  19   19   19     O    8   --   1.11078879E+02  9.67411643E+00 -5.92876312E-02  7.65502227E+00
  20   20   20     O    8   --   1.24331547E+02  9.70159978E+00  3.60562207E-02  7.58268105E+00
  21   21   21     O    8   --   1.13381485E+02  9.68481785E+00  2.40113140E-01  7.65621363E+00
  22   22   22     O    8   --   1.13409360E+02  9.80680701E+00  2.22521227E-01  7.65782945E+00
  23   23   23     O    8   --   9.11433955E+01  9.67057202E+00  1.69722659E+00  7.66703503E+00
  24   24   24     O    8   --   1.24326857E+02  9.55955570E+00 -7.11024749E-02  7.57659916E+00
  25   25   25     O    8   --   1.18673086E+02  9.61045743E+00 -4.44981012E+00  7.58685967E+00
  26   26   26     O    8   --   1.04257841E+02  9.77954364E+00  2.76547889E-01  7.65425599E+00
  27   27   27     O    8   --   1.17734582E+02  9.57985759E+00 -2.41345657E+00  7.57558607E+00
  28   28   28     O    8   --   1.15000812E+02  9.58476794E+00  2.54544205E-02  7.57062911E+00
  29   29   29     O    8   --   1.36025740E+02  9.62529763E+00  2.76823248E-01  7.59948122E+00
  30   30   30     O    8   --   1.05760517E+02  9.61858093E+00 -3.27174971E-01  7.56780157E+00
  31   31   31     Al   13  --   2.49963901E+01  1.02712838E+01  8.47281145E-01  4.96423387E-01
  32   32   32     Al   13  --   2.43864775E+01  1.02699469E+01  3.00334352E-01  4.86542886E-01
  33   33   33     Al   13  --   2.44452809E+01  1.05354606E+01  1.71636447E+00  5.01145840E-01
  34   34   34     Al   13  --   2.43150030E+01  1.05115898E+01 -1.04849625E+00  4.85440065E-01
  35   35   35     Al   13  --   2.56725143E+01  1.02092575E+01 -3.70978425E-01  4.99120455E-01
  36   36   36     Al   13  --   2.34141724E+01  1.03685316E+01 -3.84491547E-01  4.87320958E-01
  37   37   37     Al   13  --   2.37456789E+01  1.04710869E+01 -5.10852124E-01  4.91350847E-01
  38   38   38     Al   13  --   2.97709786E+01  1.04393451E+01 -3.22151022E-01  6.00161562E-01
  39   39   39     Al   13  --   2.58410949E+01  1.04132267E+01  1.53061310E-01  5.09407111E-01
  40   40   40     Al   13  --   2.62237278E+01  1.02500455E+01  1.74940635E-01  5.00734138E-01
  41   41   41     P    15  --   7.13481417E+01  1.23576013E+01  2.10892742E-01  2.69743255E+00
  42   42   42     P    15  --   1.96727972E+01  1.18092405E+01  3.56128998E+00  1.20530923E+00
  43   43   43     P    15  --   1.99964408E+01  1.16214329E+01  4.35245992E+00  1.20973040E+00
  44   44   44     P    15  --   1.93473373E+01  1.10200470E+01  2.10793377E+00  1.22531227E+00
  45    --   --    ??   --  --   4.01252108E-01  1.04670290E-04  6.64399311E-03  1.02574901E-04
------------------------------------------------------------------------------------------------
  Sum                            3.77824194E+03  4.24177261E+02 -1.77746880E-12  2.23999999E+02
```

critic2 took 7.2 s, reading the grids included, with 16 threads (Intel(R) Xeon(R) Processor).

Then they were found with those settings in the hybrid HSE06.

```
       N       E                     dE             d eps       ncg     rms          rms(c)
DAV:   1    -0.403529485477E+03   -0.40353E+03   -0.36301E+00   528   0.790E+00    0.123E+01
DAV:   2    -0.403571060299E+03   -0.41575E-01   -0.37653E-01   800   0.264E+00    0.174E+01
DAV:   3    -0.403566200416E+03    0.48599E-02   -0.25365E-02   768   0.776E-01    0.137E+01
DAV:   4    -0.403564559323E+03    0.16411E-02   -0.57590E-03   720   0.349E-01    0.104E+01
DAV:   5    -0.403563604061E+03    0.95526E-03   -0.62466E-04   336   0.138E-01    0.776E+00
DAV:   6    -0.403563030212E+03    0.57385E-03   -0.49213E-04   304   0.128E-01    0.580E+00
DAV:   7    -0.403562728486E+03    0.30173E-03   -0.37892E-04   336   0.127E-01    0.433E+00
DAV:   8    -0.403562578893E+03    0.14959E-03   -0.32000E-04   304   0.105E-01    0.322E+00
DAV:   9    -0.403562510403E+03    0.68491E-04   -0.22470E-04   304   0.970E-02    0.239E+00
DAV:  10    -0.403562480211E+03    0.30191E-04   -0.16314E-04   304   0.773E-02    0.177E+00
DAV:  11    -0.403562469241E+03    0.10970E-04   -0.10802E-04   304   0.680E-02    0.131E+00
DAV:  12    -0.403562465970E+03    0.32711E-05   -0.73267E-05   304   0.511E-02    0.962E-01
DAV:  13    -0.403562465982E+03   -0.12027E-07   -0.45651E-05   304   0.458E-02    0.708E-01
DAV:  14    -0.403562467021E+03   -0.10391E-05   -0.30764E-05   304   0.316E-02
   1 F= -.40356247E+03 E0= -.40356247E+03  d E =-.358211E-20
```

```
* Integrated atomic properties
# Integrable properties 1 to 4
# Id   cp   ncp   Name  Z   mult     Volume            Pop             Lap          electrons
  1    1    1      N    7   --   1.04789134E+02  6.98419006E+00 -1.33757675E-01  5.00195593E+00
  2    2    2      N    7   --   9.35961638E+01  6.90684092E+00  3.25373706E-02  4.91623026E+00
  3    3    3      N    7   --   1.08725639E+02  7.03527228E+00 -8.22345693E-02  5.02919349E+00
  4    4    4      N    7   --   1.03555996E+02  7.06552224E+00 -4.86159405E-01  4.99127831E+00
  5    5    5      N    7   --   9.60798695E+01  7.10893412E+00  2.62644024E-02  5.12165374E+00
  6    6    6      N    7   --   1.01003387E+02  7.00182940E+00  1.32711246E-01  5.01503629E+00
  7    7    7      O    8   --   1.20086392E+02  9.64447693E+00 -1.58859303E+00  7.57798504E+00
  8    8    8      O    8   --   1.22140601E+02  9.68342025E+00 -3.91158140E-01  7.64619216E+00
  9    9    9      O    8   --   1.23189214E+02  9.58231583E+00 -1.94241988E+00  7.56086899E+00
  10   10   10     O    8   --   9.46668911E+01  9.61487333E+00 -7.20359596E-02  7.61127725E+00
  11   11   11     O    8   --   1.33093715E+02  9.57414214E+00  1.42048400E-01  7.57362475E+00
  12   12   12     O    8   --   1.12959188E+02  9.58535883E+00 -2.60132228E-01  7.57626606E+00
  13   13   13     O    8   --   1.11259053E+02  9.55694582E+00 -6.87009212E-02  7.55828083E+00
  14   14   14     O    8   --   1.42953544E+02  9.66485827E+00 -2.02613399E-01  7.56790378E+00
  15   15   15     O    8   --   1.07378211E+02  9.67817424E+00  3.32074960E-02  7.64654752E+00
  16   16   16     O    8   --   1.19543372E+02  9.70903037E+00 -1.81109431E+00  7.56693412E+00
  17   17   17     O    8   --   1.11921254E+02  9.65370004E+00  5.14574412E-01  7.63605307E+00
  18   18   18     O    8   --   1.12619087E+02  9.60393378E+00  8.78586711E-03  7.58201510E+00
  19   19   19     O    8   --   1.10837963E+02  9.66765122E+00 -6.83214301E-02  7.64889583E+00
  20   20   20     O    8   --   1.24336034E+02  9.69613118E+00  6.84047626E-02  7.57740335E+00
  21   21   21     O    8   --   1.13193974E+02  9.67902727E+00  2.14578594E-01  7.65056707E+00
  22   22   22     O    8   --   1.13155564E+02  9.79920440E+00  2.39101906E-01  7.65050099E+00
  23   23   23     O    8   --   9.10031288E+01  9.66494265E+00  1.64406299E+00  7.66127091E+00
  24   24   24     O    8   --   1.24430503E+02  9.55982211E+00 -6.23182239E-02  7.57685173E+00
  25   25   25     O    8   --   1.18658499E+02  9.60512673E+00 -4.44942575E+00  7.58152133E+00
  26   26   26     O    8   --   1.03957324E+02  9.77186416E+00  2.81096815E-01  7.64666469E+00
  27   27   27     O    8   --   1.17556163E+02  9.57463644E+00 -2.39917134E+00  7.57054171E+00
  28   28   28     O    8   --   1.14939839E+02  9.58117392E+00  2.91076313E-02  7.56714000E+00
  29   29   29     O    8   --   1.35889055E+02  9.62587681E+00  2.57278350E-01  7.60006067E+00
  30   30   30     O    8   --   1.05704090E+02  9.61444180E+00 -3.35592119E-01  7.56355587E+00
  31   31   31     Al   13  --   2.51366450E+01  1.02811373E+01  8.34834316E-01  5.05786821E-01
  32   32   32     Al   13  --   2.45176525E+01  1.02801867E+01  3.12171950E-01  4.96351423E-01
  33   33   33     Al   13  --   2.45879197E+01  1.05461421E+01  1.71061167E+00  5.11343342E-01
  34   34   34     Al   13  --   2.44121673E+01  1.05216420E+01 -1.02870572E+00  4.94978150E-01
  35   35   35     Al   13  --   2.58032014E+01  1.02190453E+01 -3.59797633E-01  5.08485785E-01
  36   36   36     Al   13  --   2.35341080E+01  1.03790134E+01 -3.63376163E-01  4.97267198E-01
  37   37   37     Al   13  --   2.38646860E+01  1.04815695E+01 -4.96690794E-01  5.01322778E-01
  38   38   38     Al   13  --   3.01081237E+01  1.04523076E+01 -3.02320051E-01  6.12609472E-01
  39   39   39     Al   13  --   2.59732568E+01  1.04227444E+01  1.43250442E-01  5.18437725E-01
  40   40   40     Al   13  --   2.63573232E+01  1.02596455E+01  1.77833675E-01  5.09905883E-01
  41   41   41     P    15  --   7.06825001E+01  1.23466572E+01  2.15412901E-01  2.68686710E+00
  42   42   42     P    15  --   1.97893380E+01  1.18240250E+01  3.56298698E+00  1.21982685E+00
  43   43   43     P    15  --   2.00952535E+01  1.16356770E+01  4.24643731E+00  1.22377020E+00
  44   44   44     P    15  --   1.94498438E+01  1.10334565E+01  2.07454928E+00  1.23858736E+00
  45    --   --    ??   --  --   2.99122118E-01  8.76164529E-05 -2.85264038E-03  8.88559600E-05
  46    --   --    ??   --  --   4.07948738E-01  9.79652235E-05  5.62262102E-03  9.97016229E-05
------------------------------------------------------------------------------------------------
  Sum                            3.77824194E+03  4.24177153E+02 -2.29148558E-12  2.23999999E+02
```

The error bar is the root of the sum of the squares of the two changes in each element's mean. It covers the settings and the choice between these two functionals, and not the choice of how to divide space.

| Element | First run (e) | Lighter settings (e) | HSE06 (e) | ± |
| --- | --- | --- | --- | --- |
| Al | +2.497 | +2.494 | +2.484 | 0.010 |
| P | +3.425 | +3.416 | +3.408 | 0.013 |
| N | -0.016 | -0.015 | -0.013 | 0.003 |
| O | -1.607 | -1.605 | -1.600 | 0.005 |

Hirshfeld's rule divides space otherwise. It shares the density at each point among the atoms in proportion to their free, neutral densities, and usually gives smaller charges. Here it was applied to the smooth valence density of the first run.

```
* Integrated atomic properties
# Integrable properties 1 to 4
# Id   cp   ncp   Name  Z   mult     Volume            Pop             Lap          electrons
  1    1    1      N    7   --   9.53756360E+01  6.94971817E+00 -1.91328487E-01  4.95416498E+00
  2    2    2      N    7   --   8.75618115E+01  6.89025598E+00 -2.63577892E-01  4.88982363E+00
  3    3    3      N    7   --   9.40615427E+01  6.94348779E+00 -3.02941931E-01  4.94897158E+00
  4    4    4      N    7   --   9.34234061E+01  6.93480030E+00 -2.52165149E-01  4.92863192E+00
  5    5    5      N    7   --   8.43822666E+01  6.89253487E+00 -5.48562877E-01  4.88912784E+00
  6    6    6      N    7   --   9.12592073E+01  6.94436514E+00 -2.60599317E-01  4.94906529E+00
  7    7    7      O    8   --   6.29667886E+01  8.27305249E+00 -2.80669787E+00  6.24631454E+00
  8    8    8      O    8   --   5.75809113E+01  8.33589923E+00 -3.07967530E+00  6.29512110E+00
  9    9    9      O    8   --   6.88682132E+01  8.26315917E+00 -2.74471062E+00  6.23788390E+00
  10   10   10     O    8   --   5.23968904E+01  8.22870676E+00 -3.14355982E+00  6.21083987E+00
  11   11   11     O    8   --   6.94722473E+01  8.28244620E+00 -2.79543825E+00  6.24508256E+00
  12   12   12     O    8   --   6.24954084E+01  8.26327868E+00 -2.81277560E+00  6.23218966E+00
  13   13   13     O    8   --   6.21326039E+01  8.27675052E+00 -2.77899566E+00  6.25149771E+00
  14   14   14     O    8   --   7.35771916E+01  8.27042557E+00 -2.78505912E+00  6.24656375E+00
  15   15   15     O    8   --   5.39802631E+01  8.34002146E+00 -3.09806629E+00  6.29556011E+00
  16   16   16     O    8   --   6.38686529E+01  8.25093260E+00 -2.84973548E+00  6.21277163E+00
  17   17   17     O    8   --   5.63651462E+01  8.36562341E+00 -3.01057482E+00  6.30879230E+00
  18   18   18     O    8   --   6.01796595E+01  8.27017564E+00 -2.86834993E+00  6.24286135E+00
  19   19   19     O    8   --   5.52727633E+01  8.37273320E+00 -3.05363552E+00  6.31152599E+00
  20   20   20     O    8   --   6.53214448E+01  8.26673745E+00 -2.82802543E+00  6.24340088E+00
  21   21   21     O    8   --   5.67395050E+01  8.34860499E+00 -3.04165491E+00  6.29646152E+00
  22   22   22     O    8   --   5.48975007E+01  8.33007047E+00 -3.08794725E+00  6.28885057E+00
  23   23   23     O    8   --   4.97520692E+01  8.33518183E+00 -3.25305161E+00  6.28776585E+00
  24   24   24     O    8   --   6.47323477E+01  8.27941049E+00 -2.84167089E+00  6.24791537E+00
  25   25   25     O    8   --   6.32073116E+01  8.29694541E+00 -2.82173833E+00  6.24136173E+00
  26   26   26     O    8   --   5.36075695E+01  8.35661137E+00 -3.04737901E+00  6.30200041E+00
  27   27   27     O    8   --   6.48126401E+01  8.28712622E+00 -2.78277289E+00  6.24524764E+00
  28   28   28     O    8   --   6.37999469E+01  8.27077423E+00 -2.78104908E+00  6.24979517E+00
  29   29   29     O    8   --   6.64335519E+01  8.44006224E+00 -2.61653994E+00  6.37923344E+00
  30   30   30     O    8   --   6.02332108E+01  8.26315523E+00 -2.82301762E+00  6.23405711E+00
  31   31   31     Al   13  --   1.40601570E+02  1.26043412E+01  4.97422622E+00  2.56019957E+00
  32   32   32     Al   13  --   1.16966580E+02  1.23727405E+01  5.18223079E+00  2.59219874E+00
  33   33   33     Al   13  --   1.33076057E+02  1.26224968E+01  4.98906209E+00  2.60792065E+00
  34   34   34     Al   13  --   1.17789764E+02  1.23835976E+01  5.08527914E+00  2.59772262E+00
  35   35   35     Al   13  --   1.51482719E+02  1.24977502E+01  5.02232028E+00  2.58641540E+00
  36   36   36     Al   13  --   1.11400839E+02  1.24828390E+01  5.15435994E+00  2.60311451E+00
  37   37   37     Al   13  --   1.13993473E+02  1.24450099E+01  5.10217957E+00  2.61490978E+00
  38   38   38     Al   13  --   1.27490510E+02  1.24406282E+01  4.00964654E+00  2.63732853E+00
  39   39   39     Al   13  --   1.29428461E+02  1.24104063E+01  4.75505811E+00  2.55147925E+00
  40   40   40     Al   13  --   1.53268347E+02  1.23750920E+01  4.91403462E+00  2.54611088E+00
  41   41   41     P    15  --   1.28794094E+02  1.47738344E+01  4.35757485E+00  4.66710466E+00
  42   42   42     P    15  --   1.16007527E+02  1.43572144E+01  6.00116239E+00  4.50842184E+00
  43   43   43     P    15  --   1.19607869E+02  1.42477320E+01  6.07795856E+00  4.50834026E+00
  44   44   44     P    15  --   1.09576421E+02  1.42490606E+01  5.94620381E+00  4.50585377E+00
------------------------------------------------------------------------------------------------
  Sum                            3.77824194E+03  4.23085790E+02 -5.76863002E-11  2.24000000E+02
```

critic2 took 28.8 s, reading the grids included, with 16 threads (AMD EPYC).

| Element | Valence | Mean N | Hirshfeld charge (e) | Bader charge (e) |
| --- | --- | --- | --- | --- |
| Al | 3 | 2.590 | +0.410 | +2.497 |
| P | 5 | 4.547 | +0.453 | +3.425 |
| N | 5 | 4.927 | +0.073 | -0.016 |
| O | 6 | 6.265 | -0.265 | -1.607 |

The nominal charges are oxidation states that were assumed with the composition, and not calculated, so they need not be this structure's. Against them the mean Bader charges are Al +2.50 for +3 (83%), P +3.43 for -3 (the opposite sign), N -0.02 for +5 (the opposite sign) and O -1.61 for -2 (80%).

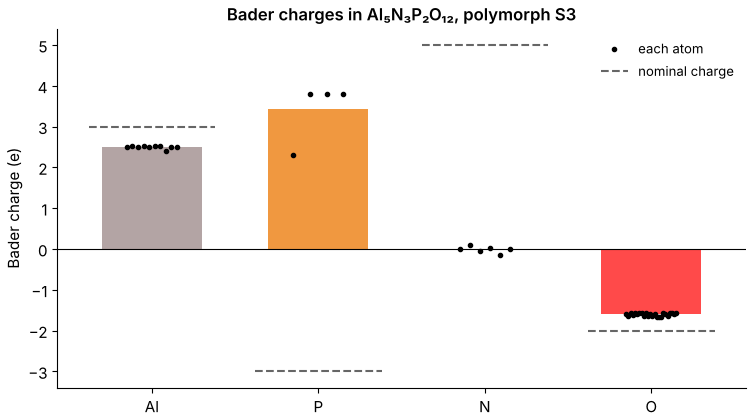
The Bader charge of each atom (dots) and each element's mean (bars), with the assumed nominal charges (dashed).

Neighbours are pairs with no third atom in the sphere that they span, and within 1.2 times either atom's nearest distance, with each distance scaled by the two covalent radii. A contact with under a fifth of the density of the densest one between the same elements is left out, as is one whose line dips twice. Along each pair's straight line the density of all electrons was interpolated, and its least value found. That lies close to the bond critical point of an unbent bond. It is low where closed shells touch, and higher where electrons are shared. Its place divides the distance into two radii.

| Pair | Distance (Å) | In the cell | Least density (e/Å³) | First radius (Å) | Second radius (Å) |
| --- | --- | --- | --- | --- | --- |
| N2–N5 | 1.095 | 1 | 4.788 | 0.54 | 0.56 |
| N1–N6 | 1.097 | 1 | 4.808 | 0.55 | 0.55 |
| N3–N4 | 1.097 | 1 | 4.803 | 0.55 | 0.55 |
| P4–O24 | 1.511 | 1 | 1.585 | 0.62 | 0.89 |
| P4–O10 | 1.517 | 1 | 1.562 | 0.62 | 0.90 |
| P2–O6 | 1.522 | 1 | 1.549 | 0.61 | 0.91 |
| P2–O19 | 1.526 | 1 | 1.523 | 0.61 | 0.92 |
| P4–O3 | 1.527 | 1 | 1.539 | 0.61 | 0.92 |
| P2–O5 | 1.530 | 1 | 1.516 | 0.61 | 0.92 |
| P3–O1 | 1.530 | 1 | 1.507 | 0.61 | 0.92 |
| P3–O21 | 1.530 | 1 | 1.520 | 0.61 | 0.92 |
| P3–O14 | 1.531 | 1 | 1.500 | 0.61 | 0.92 |
| P1–O18 | 1.534 | 1 | 1.461 | 0.61 | 0.92 |
| P1–O8 | 1.536 | 1 | 1.474 | 0.61 | 0.92 |
| P2–O12 | 1.536 | 1 | 1.497 | 0.61 | 0.92 |
| P3–O22 | 1.538 | 1 | 1.489 | 0.62 | 0.92 |
| P1–O7 | 1.558 | 1 | 1.402 | 0.62 | 0.93 |
| P4–O4 | 1.583 | 1 | 1.366 | 0.63 | 0.95 |
| Al3–O23 | 1.675 | 1 | 0.831 | 0.72 | 0.95 |
| Al5–O23 | 1.687 | 1 | 0.800 | 0.73 | 0.96 |
| Al10–O1 | 1.730 | 1 | 0.681 | 0.74 | 0.99 |
| Al8–O16 | 1.731 | 1 | 0.714 | 0.74 | 0.99 |
| Al1–O14 | 1.738 | 1 | 0.669 | 0.75 | 0.99 |
| Al1–O19 | 1.739 | 1 | 0.665 | 0.75 | 0.99 |
| Al9–O20 | 1.742 | 1 | 0.701 | 0.75 | 0.99 |
| Al8–O15 | 1.748 | 1 | 0.682 | 0.75 | 1.00 |
| Al2–O7 | 1.752 | 1 | 0.657 | 0.75 | 1.00 |
| Al6–O6 | 1.758 | 1 | 0.644 | 0.76 | 1.00 |
| Al9–O10 | 1.758 | 1 | 0.642 | 0.76 | 1.00 |
| Al10–O11 | 1.762 | 1 | 0.658 | 0.76 | 1.00 |
| Al1–O9 | 1.763 | 1 | 0.661 | 0.76 | 1.00 |
| Al1–O2 | 1.766 | 1 | 0.649 | 0.76 | 1.01 |
| Al3–O3 | 1.766 | 1 | 0.635 | 0.76 | 1.01 |
| Al10–O5 | 1.767 | 1 | 0.623 | 0.76 | 1.01 |
| Al4–O18 | 1.773 | 1 | 0.594 | 0.76 | 1.01 |
| Al5–O13 | 1.775 | 1 | 0.638 | 0.75 | 1.03 |
| Al7–O22 | 1.775 | 1 | 0.614 | 0.76 | 1.01 |
| Al10–O13 | 1.776 | 1 | 0.642 | 0.75 | 1.03 |
| Al2–O12 | 1.782 | 1 | 0.604 | 0.77 | 1.02 |
| Al5–O8 | 1.788 | 1 | 0.585 | 0.77 | 1.02 |
| Al9–O15 | 1.788 | 1 | 0.623 | 0.75 | 1.04 |
| Al5–O21 | 1.792 | 1 | 0.586 | 0.75 | 1.04 |
| Al7–O16 | 1.798 | 1 | 0.593 | 0.76 | 1.04 |
| Al9–O2 | 1.803 | 1 | 0.604 | 0.76 | 1.05 |
| Al4–O11 | 1.804 | 1 | 0.592 | 0.76 | 1.05 |
| Al2–O20 | 1.808 | 1 | 0.590 | 0.76 | 1.05 |
| Al6–O16 | 1.827 | 1 | 0.561 | 0.77 | 1.06 |
| Al6–O9 | 1.829 | 1 | 0.562 | 0.77 | 1.06 |
| Al8–O4 | 1.830 | 1 | 0.550 | 0.77 | 1.06 |
| Al6–O24 | 1.833 | 1 | 0.512 | 0.77 | 1.06 |
| Al7–O11 | 1.840 | 1 | 0.561 | 0.77 | 1.07 |
| Al4–O9 | 1.842 | 1 | 0.540 | 0.77 | 1.07 |
| Al2–O17 | 1.853 | 1 | 0.524 | 0.78 | 1.07 |
| Al3–O2 | 1.855 | 1 | 0.522 | 0.78 | 1.08 |
| Al4–O20 | 1.868 | 1 | 0.506 | 0.78 | 1.08 |
| Al7–O13 | 1.890 | 1 | 0.482 | 0.79 | 1.10 |
| Al3–O15 | 1.902 | 1 | 0.463 | 0.80 | 1.10 |
| Al7–O17 | 1.931 | 1 | 0.428 | 0.79 | 1.14 |
| Al4–O17 | 1.952 | 1 | 0.421 | 0.80 | 1.15 |
| Al6–O17 | 1.974 | 1 | 0.396 | 0.81 | 1.16 |
| Al8–P1 | 2.298 | 1 | 0.515 | 0.83 | 1.47 |
| Al3–Al9 | 2.570 | 1 | 0.236 | 1.00 | 1.57 |

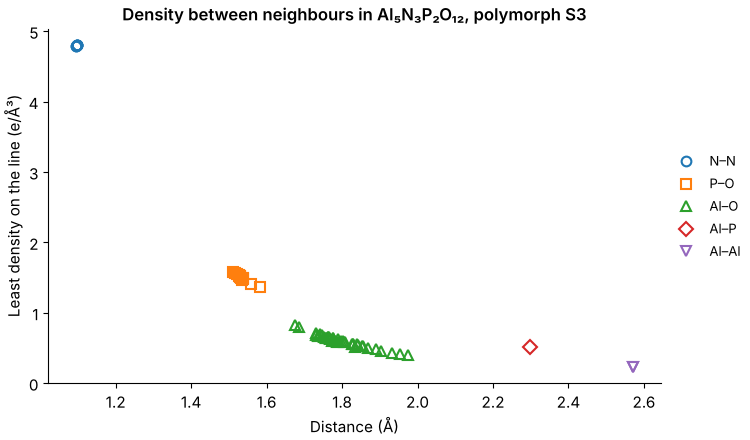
The least electron density on the straight line between each pair of neighbours, against their distance.

This is the density in e/Å³ along the densest contact of each pair of elements, against the share of the way from the first atom to the second.

| Share | N–N, 1.10 Å | P–O, 1.51 Å | Al–O, 1.68 Å | Al–P, 2.30 Å | Al–Al, 2.57 Å |
| --- | --- | --- | --- | --- | --- |
| 0.15 | 23.9 | 45 | 30.2 | 12.3 | 8.06 |
| 0.20 | 9.46 | 18 | 13.6 | 3.77 | 2.11 |
| 0.25 | 6.04 | 6.95 | 5.78 | 1.27 | 0.639 |
| 0.30 | 5.24 | 3.04 | 2.52 | 0.634 | 0.307 |
| 0.35 | 5.03 | 1.84 | 1.28 | 0.516 | 0.243 |
| 0.40 | 4.91 | 1.59 | 0.88 | 0.541 | 0.236 |
| 0.45 | 4.83 | 1.67 | 0.844 | 0.609 | 0.24 |
| 0.50 | 4.81 | 1.89 | 0.995 | 0.698 | 0.244 |
| 0.55 | 4.83 | 2.22 | 1.29 | 0.805 | 0.247 |
| 0.60 | 4.9 | 2.67 | 1.74 | 0.924 | 0.249 |
| 0.65 | 5.02 | 3.28 | 2.37 | 1.04 | 0.259 |
| 0.70 | 5.23 | 4.07 | 3.25 | 1.16 | 0.323 |
| 0.75 | 6.03 | 5.04 | 4.43 | 1.39 | 0.651 |
| 0.80 | 9.45 | 6.19 | 5.85 | 2.75 | 2.11 |
| 0.85 | 23.8 | 8.96 | 7.98 | 10.4 | 8.06 |

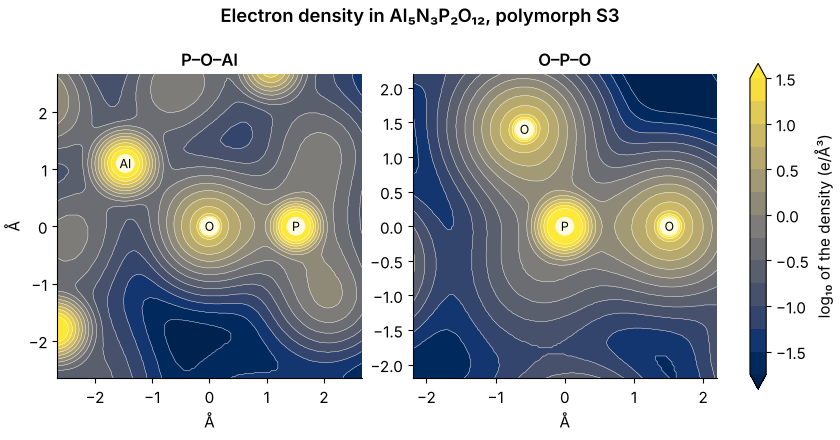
The density of all electrons in planes through P–O–Al and O–P–O, with contours a quarter of a decade apart. Atoms within 0.35 Å of a plane are labelled.

The electron localisation function, ELF, is near 1 where electrons pair, 0.5 in a uniform gas, and near 0 between closed shells. It was found from the smooth valence orbitals on a grid of 48×54×60 points, so it is only qualitative near a nucleus, and means nothing inside the cores. These are its values along the same lines.

| Share | N–N | P–O | Al–O | Al–P | Al–Al |
| --- | --- | --- | --- | --- | --- |
| 0.25 | 0.51 | 0.30 | 0.18 | 0.93 | 0.05 |
| 0.30 | 0.64 | 0.50 | 0.36 | 0.97 | 0.08 |
| 0.35 | 0.75 | 0.68 | 0.54 | 0.98 | 0.12 |
| 0.40 | 0.83 | 0.78 | 0.67 | 0.99 | 0.13 |
| 0.45 | 0.86 | 0.82 | 0.75 | 0.99 | 0.13 |
| 0.50 | 0.87 | 0.84 | 0.81 | 0.99 | 0.13 |
| 0.55 | 0.86 | 0.85 | 0.84 | 0.99 | 0.13 |
| 0.60 | 0.83 | 0.84 | 0.85 | 0.99 | 0.13 |
| 0.65 | 0.77 | 0.82 | 0.85 | 0.99 | 0.12 |
| 0.70 | 0.65 | 0.76 | 0.83 | 0.98 | 0.09 |
| 0.75 | 0.48 | 0.67 | 0.78 | 0.97 | 0.05 |

| Pair | Mean ELF where the density is least |
| --- | --- |
| N–N | 0.87 |
| P–O | 0.79 |
| Al–O | 0.73 |
| Al–P | 0.98 |
| Al–Al | 0.13 |

Only the outer shell of Al counts in this ELF, which raises it beside that element even where a bond is ionic. A high value there doesn't show covalent bonding.

Its maxima above 0.6 that lie over 0.45 Å from every nucleus mark bonding pairs, lone pairs, or the closed outer shell of an anion or a cation. One this close to a heavy atom can lie inside its core. In a void with almost no density the function is unreliable. Those over 0.5 Å beyond the nearest atom's covalent radius aren't listed. This is the highest beside each site.

| Nearest site | ELF | Fractional position | Distance (Å) | Next nearest | Its distance (Å) |
| --- | --- | --- | --- | --- | --- |
| Al8 | 0.99 | 0.000 0.519 0.933 | 1.11 | P1 | 1.23 |
| N4 | 0.97 | 0.104 0.000 0.983 | 0.70 | N3 | 1.80 |
| N2 | 0.97 | 0.729 0.241 0.733 | 0.67 | N5 | 1.76 |
| N6 | 0.97 | 0.667 0.574 0.783 | 0.70 | N1 | 1.80 |
| N3 | 0.96 | 0.292 0.722 0.033 | 0.67 | N4 | 1.77 |
| N1 | 0.96 | 0.333 0.593 0.783 | 0.62 | N6 | 1.72 |
| N5 | 0.96 | 0.854 0.370 0.500 | 0.62 | Al3 | 1.62 |
| O6 | 0.88 | 0.729 0.870 0.300 | 0.59 | P2 | 1.85 |
| O22 | 0.88 | 0.062 0.019 0.750 | 0.57 | P3 | 1.80 |
| O21 | 0.88 | 0.292 0.704 0.517 | 0.64 | P3 | 1.90 |
| O12 | 0.88 | 0.708 0.278 0.250 | 0.59 | P2 | 1.87 |
| O10 | 0.88 | 0.292 0.556 0.333 | 0.58 | P4 | 1.82 |
| O3 | 0.88 | 0.604 0.481 0.417 | 0.59 | P4 | 1.86 |
| O4 | 0.88 | 0.688 0.444 0.083 | 0.62 | Al2 | 1.54 |
| O7 | 0.88 | 0.938 0.259 0.850 | 0.57 | P1 | 1.82 |
| O5 | 0.88 | 0.625 0.148 0.500 | 0.61 | P2 | 1.85 |
| O1 | 0.88 | 0.417 0.815 0.683 | 0.63 | P3 | 1.84 |
| O8 | 0.88 | 0.104 0.426 0.650 | 0.60 | P1 | 1.83 |
| O13 | 0.88 | 0.896 0.759 0.650 | 0.68 | Al5 | 1.11 |
| O17 | 0.87 | 0.771 0.056 0.917 | 0.68 | Al7 | 1.34 |
| O11 | 0.87 | 0.500 0.093 0.850 | 0.62 | Al4 | 1.21 |
| O24 | 0.87 | 0.458 0.796 0.283 | 0.62 | P4 | 1.83 |
| O19 | 0.87 | 0.021 0.963 0.333 | 0.61 | P2 | 1.85 |
| O14 | 0.87 | 0.292 0.074 0.467 | 0.65 | P3 | 1.83 |
| O2 | 0.87 | 0.125 0.241 0.317 | 0.65 | Al1 | 1.15 |
| O16 | 0.87 | 0.812 0.852 0.917 | 0.71 | Al7 | 1.10 |
| O20 | 0.87 | 0.438 0.296 0.000 | 0.69 | Al4 | 1.19 |
| O9 | 0.87 | 0.375 0.111 0.067 | 0.68 | Al4 | 1.19 |
| O15 | 0.86 | 0.021 0.630 0.167 | 0.57 | Al9 | 1.96 |
| O18 | 0.86 | 0.333 0.315 0.850 | 0.63 | Al4 | 1.62 |
| O23 | 0.86 | 0.958 0.611 0.517 | 0.65 | Al5 | 1.08 |

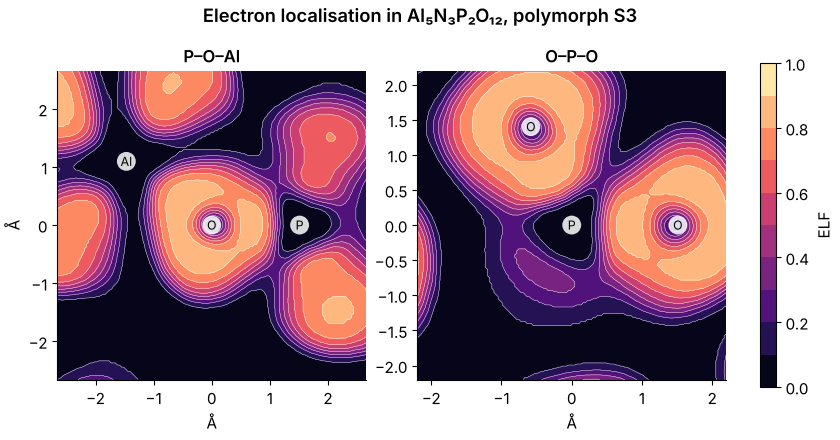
The electron localisation function of the valence electrons in planes through P–O–Al and O–P–O. Atoms within 0.35 Å of a plane are labelled, and values inside their cores mean nothing. Any specks or ragged edges where the density is low are numerical noise.

VASP averages an electron's electrostatic energy in the smooth density over a small sphere round each nucleus. Between atoms of one element, a lower energy tends to bind the core electrons more tightly. It isn't a core level, which also feels exchange and correlation, and the true shape of the atom's own shells inside its sphere. So calculated core levels can split by more or less. These are VASP's values in eV, with the atoms in order of atomic number.

```
 average (electrostatic) potential at core
       1-124.9022       2-125.6749       3-124.9514       4-124.9521       5-125.8237
       6-124.8709       7-120.8195       8-120.6002       9-121.0067      10-121.5166
      11-120.9050      12-120.7744      13-120.5531      14-120.5376      15-120.4402
      16-121.2379      17-120.0251      18-120.9368      19-119.8852      20-120.8170
      21-120.5562      22-120.6198      23-120.0756      24-120.5888      25-120.9279
      26-120.5517      27-120.5725      28-120.6771      29-118.6858      30-120.7845
      31 -78.6923      32 -78.9486      33 -78.6423      34 -78.7936      35 -77.9352
      36 -78.8334      37 -78.6016      38 -78.6874      39 -79.0614      40 -78.5993
      41-135.2671      42-136.3672      43-136.2801      44-136.5751
```

| Site | Energy at the core (eV) | Below the element's mean (eV) | Madelung potential of the Bader charges (V) | Of the nominal charges (V) |
| --- | --- | --- | --- | --- |
| Al1 | -78.692 | +0.01 | -29.65 | -52.88 |
| Al2 | -78.949 | +0.27 | -28.72 | -40.93 |
| Al3 | -78.642 | -0.04 | -28.38 | -33.59 |
| Al4 | -78.794 | +0.11 | -29.79 | -23.54 |
| Al5 | -77.935 | -0.74 | -30.85 | -42.95 |
| Al6 | -78.833 | +0.15 | -28.38 | -46.64 |
| Al7 | -78.602 | -0.08 | -28.71 | -24.82 |
| Al8 | -78.687 | +0.01 | -20.69 | -35.50 |
| Al9 | -79.061 | +0.38 | -27.29 | -36.73 |
| Al10 | -78.599 | -0.08 | -29.99 | -38.80 |
| P1 | -135.267 | -0.86 | -28.22 | +9.99 |
| P2 | -136.367 | +0.24 | -44.95 | -26.56 |
| P3 | -136.280 | +0.16 | -45.88 | -16.51 |
| P4 | -136.575 | +0.45 | -43.92 | -21.97 |
| N1 | -124.902 | -0.29 | -2.15 | +30.94 |
| N2 | -125.675 | +0.48 | -4.89 | +22.93 |
| N3 | -124.951 | -0.24 | -1.09 | +21.61 |
| N4 | -124.952 | -0.24 | -2.74 | +14.07 |
| N5 | -125.824 | +0.63 | -0.38 | +16.68 |
| N6 | -124.871 | -0.32 | -2.33 | +35.41 |
| O1 | -120.820 | +0.23 | +24.03 | +7.54 |
| O2 | -120.600 | +0.01 | +24.03 | +23.49 |
| O3 | -121.007 | +0.42 | +24.63 | -5.26 |
| O4 | -121.517 | +0.93 | +28.37 | -0.16 |
| O5 | -120.905 | +0.32 | +24.16 | -10.96 |
| O6 | -120.774 | +0.19 | +25.26 | -16.17 |
| O7 | -120.553 | -0.03 | +19.90 | +16.99 |
| O8 | -120.538 | -0.05 | +19.14 | +12.00 |
| O9 | -120.440 | -0.15 | +23.52 | +25.85 |
| O10 | -121.238 | +0.65 | +24.80 | -9.65 |
| O11 | -120.025 | -0.56 | +22.06 | +43.37 |
| O12 | -120.937 | +0.35 | +25.90 | -17.32 |
| O13 | -119.885 | -0.70 | +23.57 | +31.33 |
| O14 | -120.817 | +0.23 | +24.23 | -16.25 |
| O15 | -120.556 | -0.03 | +25.85 | +28.93 |
| O16 | -120.620 | +0.03 | +26.01 | +35.94 |
| O17 | -120.076 | -0.51 | +23.32 | +34.03 |
| O18 | -120.589 | 0.00 | +19.89 | +15.98 |
| O19 | -120.928 | +0.34 | +25.27 | -9.70 |
| O20 | -120.552 | -0.04 | +24.33 | +38.99 |
| O21 | -120.573 | -0.01 | +23.82 | -10.71 |
| O22 | -120.677 | +0.09 | +23.91 | +10.90 |
| O23 | -118.686 | -1.90 | +19.75 | +25.32 |
| O24 | -120.784 | +0.20 | +24.92 | -12.47 |

The Madelung potentials are Ewald sums over point charges at the other nuclei. A higher one binds electrons more tightly, but it leaves out the atom's own charge and the shapes of its neighbours, so it need not follow small shifts. Their energy, E = ½ Σ qV, is -25.01 eV per atom with the Bader charges and -8.41 with the nominal ones.

## Thermal expansion and heat capacity of polymorph S3

The phonons here are calculated in the learned interatomic potential that was used for the structure search.

A harmonic crystal doesn't expand. A real one does because its frequencies change with strain, so that straining it can lower the phonons' free energy at the cost of some elastic energy. Two routes are taken. The first expands to first order about the static structure, which gives every direction. The second finds the least of the free energy over several volumes, which also gives the bulk modulus against temperature, but it keeps the static shape of the cell at each volume. Neither includes the change of frequency that the phonons' own amplitudes bring.

### Polymorph S3

The structure (P1, 44 atoms) was taken from DFT and relaxed again in the learned potential, since phonons need a structure at rest in the forces that are used. Its volume went from 12.725 to 12.759 Å³ per atom, a change of 0.3%, and the furthest that an atom moved within the cell was 0.146 Å. The conventional cell is then a = 7.375, b = 8.850 and c = 9.590 Å, with α = 80.7°, β = 71.1° and γ = 71.8°.

The force constants come from moving each of the 44 atoms of the primitive cell by ±0.02 Å along three axes, in a supercell of 3168 atoms whose shortest repeat is 36.4 Å. On a mesh of 8×6×6 wave vectors, which avoids Γ, the frequencies reach 72.36 THz and average 15.79 THz. The lowest is 0.45 THz, so none is imaginary.

The mesh's modes are spread as follows, per atom of the crystal. Each mode is divided among the elements by their shares of its kinetic energy.

| Frequency (THz) | All | N | O | Al | P |
| --- | --- | --- | --- | --- | --- |
| 0.00 to 2.41 | 0.1193 | 0.0692 | 0.0288 | 0.0144 | 0.0069 |
| 2.41 to 4.82 | 0.3739 | 0.1298 | 0.1662 | 0.0474 | 0.0306 |
| 4.82 to 7.24 | 0.3840 | 0.1110 | 0.1828 | 0.0639 | 0.0263 |
| 7.24 to 9.65 | 0.3045 | 0.0287 | 0.1713 | 0.0891 | 0.0153 |
| 9.65 to 12.06 | 0.2521 | 0.0015 | 0.1524 | 0.0886 | 0.0095 |
| 12.06 to 14.47 | 0.2281 | 0.0004 | 0.1489 | 0.0685 | 0.0102 |
| 14.47 to 16.89 | 0.2281 | 0.0002 | 0.1411 | 0.0726 | 0.0142 |
| 16.89 to 19.30 | 0.2060 | 0.0001 | 0.1128 | 0.0752 | 0.0179 |
| 19.30 to 21.71 | 0.2143 | 0.0000 | 0.1000 | 0.0813 | 0.0330 |
| 21.71 to 24.12 | 0.1211 | 0.0000 | 0.0605 | 0.0408 | 0.0197 |
| 24.12 to 26.54 | 0.0688 | 0.0000 | 0.0518 | 0.0161 | 0.0009 |
| 26.54 to 28.95 | 0.0682 | 0.0000 | 0.0563 | 0.0111 | 0.0008 |
| 28.95 to 31.36 | 0.0227 | 0.0000 | 0.0157 | 0.0007 | 0.0063 |
| 31.36 to 33.77 | 0.1588 | 0.0000 | 0.1210 | 0.0078 | 0.0300 |
| 33.77 to 36.18 | 0.1558 | 0.0000 | 0.1100 | 0.0038 | 0.0421 |
| 36.18 to 38.60 | 0.0264 | 0.0000 | 0.0169 | 0.0004 | 0.0090 |
| 69.96 to 72.37 | 0.0682 | 0.0682 | 0.0000 | 0.0000 | 0.0000 |

#### Heat capacity and entropy

With x = hν/kT, a mode adds k·x²eˣ/(eˣ − 1)² to the heat capacity, k[x/(eˣ − 1) − ln(1 − e⁻ˣ)] to the entropy, and hν/2 + kT ln(1 − e⁻ˣ) to the free energy. These are averaged over the mesh, and given per atom. The mean square frequency is 415.07 THz², which corresponds to a Debye temperature of (h/k)·√(5⟨ν²⟩/3) = 1262 K.

| T (K) | Free energy (meV) | Energy (meV) | Entropy (k) | Cv (k) | Cv (J/(g K)) |
| --- | --- | --- | --- | --- | --- |
| 0 | 97.95 | 97.95 | 0.0000 | 0.0000 | 0.0000 |
| 30 | 97.92 | 98.03 | 0.0448 | 0.1149 | 0.0488 |
| 40 | 97.86 | 98.17 | 0.0897 | 0.2031 | 0.0862 |
| 50 | 97.76 | 98.38 | 0.1452 | 0.2989 | 0.1269 |
| 75 | 97.27 | 99.29 | 0.3123 | 0.5400 | 0.2293 |
| 100 | 96.40 | 100.70 | 0.4988 | 0.7635 | 0.3241 |
| 125 | 95.12 | 102.56 | 0.6913 | 0.9662 | 0.4102 |
| 150 | 93.42 | 104.85 | 0.8840 | 1.1498 | 0.4881 |
| 200 | 88.80 | 110.50 | 1.2595 | 1.4653 | 0.6221 |
| 250 | 82.60 | 117.39 | 1.6150 | 1.7205 | 0.7304 |
| 300 | 74.91 | 125.26 | 1.9475 | 1.9259 | 0.8176 |
| 350 | 65.85 | 133.93 | 2.2572 | 2.0910 | 0.8877 |
| 400 | 55.49 | 143.23 | 2.5454 | 2.2239 | 0.9441 |
| 450 | 43.94 | 153.05 | 2.8138 | 2.3316 | 0.9898 |
| 500 | 31.27 | 163.29 | 3.0642 | 2.4194 | 1.0271 |
| 600 | 2.87 | 184.75 | 3.5177 | 2.5517 | 1.0833 |
| 700 | −29.20 | 207.16 | 3.9184 | 2.6446 | 1.1227 |
| 800 | −64.54 | 230.25 | 4.2762 | 2.7120 | 1.1513 |
| 900 | −102.80 | 253.85 | 4.5987 | 2.7624 | 1.1727 |
| 1000 | −143.71 | 277.83 | 4.8918 | 2.8009 | 1.1891 |

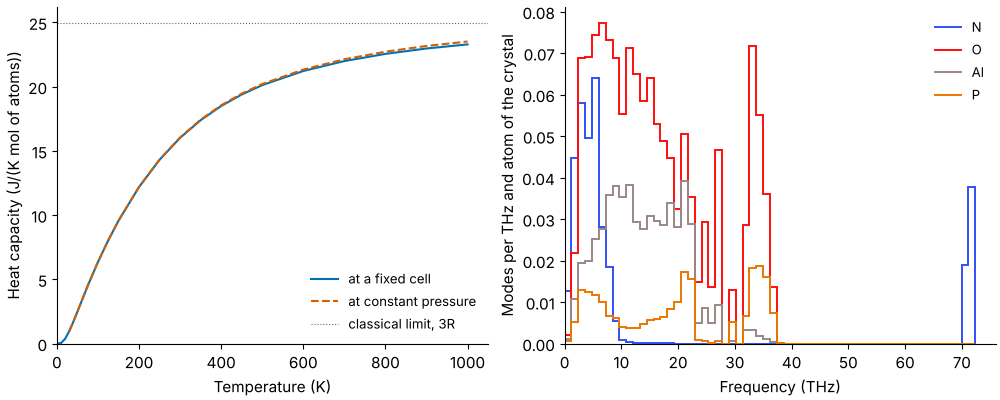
The lattice's heat capacity in S3 (left), and the density of the phonons from which it comes, divided among the elements by their shares of each mode's kinetic energy (right).

#### Stiffness

The cell was strained by ±0.6% in each of the six Voigt directions, with shears as engineering strains, and its atoms were relaxed each time. x, y and z are the Cartesian axes in which the conventional cell's unit vectors are a = (1.000, 0.000, 0.000), b = (0.313, 0.950, 0.000), c = (0.323, 0.064, 0.944). Stresses are in GPa, and positive in tension.

| Strain | xx | yy | zz | yz | xz | xy | Energy (meV/atom) | Largest shift (Å) |
| --- | --- | --- | --- | --- | --- | --- | --- | --- |
| +xx | 1.012 | 0.311 | 0.303 | −0.024 | 0.082 | 0.063 | 0.247 | 0.034 |
| −xx | −1.006 | −0.318 | −0.304 | 0.023 | −0.086 | −0.064 | 0.240 | 0.033 |
| +yy | 0.306 | 0.676 | 0.272 | −0.086 | −0.002 | −0.043 | 0.168 | 0.023 |
| −yy | −0.323 | −0.714 | −0.280 | 0.082 | −0.003 | 0.032 | 0.175 | 0.022 |
| +zz | 0.304 | 0.273 | 0.744 | −0.053 | 0.081 | 0.013 | 0.183 | 0.025 |
| −zz | −0.303 | −0.279 | −0.743 | 0.053 | −0.082 | −0.014 | 0.183 | 0.026 |
| +yz | −0.023 | −0.085 | −0.052 | 0.263 | 0.010 | 0.014 | 0.063 | 0.017 |
| −yz | 0.024 | 0.083 | 0.053 | −0.264 | −0.010 | −0.014 | 0.063 | 0.017 |
| +xz | 0.085 | 0.000 | 0.083 | 0.009 | 0.241 | 0.008 | 0.063 | 0.026 |
| −xz | −0.083 | 0.000 | −0.080 | −0.010 | −0.239 | −0.010 | 0.063 | 0.028 |
| +xy | 0.065 | −0.038 | 0.014 | 0.015 | 0.008 | 0.239 | 0.063 | 0.014 |
| −xy | −0.063 | 0.037 | −0.014 | −0.014 | −0.010 | −0.241 | 0.063 | 0.014 |

Each column of the stiffness is the difference between two such stresses over 0.012. So C₁₁ = (1.012 − (−1.006))/0.012 = 168.1 GPa. Making the matrix symmetric and giving it the relaxed structure's symmetry changes no entry by more than 0.1 GPa.

| C (GPa) | xx | yy | zz | yz | xz | xy |
| --- | --- | --- | --- | --- | --- | --- |
| xx | 168.1 | 52.4 | 50.6 | −3.9 | 14.0 | 10.6 |
| yy | 52.4 | 115.9 | 46.0 | −14.0 | 0.0 | −6.2 |
| zz | 50.6 | 46.0 | 123.9 | −8.8 | 13.6 | 2.3 |
| yz | −3.9 | −14.0 | −8.8 | 43.9 | 1.6 | 2.4 |
| xz | 14.0 | 0.0 | 13.6 | 1.6 | 40.0 | 1.5 |
| xy | 10.6 | −6.2 | 2.3 | 2.4 | 1.5 | 40.0 |

Its least eigenvalue is 35.1 GPa, so it resists every strain. Its inverse is the compliance S, and one over the sum of S's upper left nine entries is the static bulk modulus under even pressure, 72.1 GPa.

#### Grüneisen parameters

The force constants were calculated again in each of the twelve strained cells. A mode with eigenvector e and angular frequency ω then has γᵢ = −⟨e|∂D/∂εᵢ|e⟩/(2ω²) = −∂ln ω/∂εᵢ, where D is the dynamical matrix, and its volume parameter is the mean of γ along x, y and z. The optical modes at Γ are these. Modes within 0.005 THz share their mean. No separate long-range electric term is added to the phonons, so the splitting of longitudinal from transverse optical modes is missing at Γ and rough near it.

| Mode | THz | Mostly | γ xx | γ yy | γ zz | γ volume |
| --- | --- | --- | --- | --- | --- | --- |
| 4 | 1.30 | N 90% | −1.01 | −3.95 | −3.88 | −2.95 |
| 5 | 1.71 | N 95% | 5.66 | −0.98 | 1.44 | 2.04 |
| 6 | 2.17 | N 95% | 1.14 | 2.38 | 1.17 | 1.56 |
| 7 | 2.66 | N 69% | 1.67 | 0.65 | 1.33 | 1.21 |
| 8 | 2.91 | O 65% | −1.67 | −0.74 | −1.63 | −1.35 |
| 9 | 3.01 | N 44% | 0.92 | 0.21 | 0.09 | 0.41 |
| 10 | 3.10 | O 66% | −3.08 | −0.93 | −0.80 | −1.60 |
| 11 | 3.11 | O 55% | 0.62 | 0.17 | −0.15 | 0.21 |
| 12 | 3.34 | O 43% | −0.15 | 0.12 | 0.20 | 0.06 |
| 13 | 3.39 | N 45% | 0.63 | 0.65 | 0.35 | 0.54 |
| 14 | 3.57 | O 57% | −0.80 | 0.01 | −0.14 | −0.31 |
| 15 | 3.65 | N 47% | 0.88 | 0.47 | 0.64 | 0.66 |
| 16 | 3.71 | N 59% | 1.98 | 1.60 | 0.72 | 1.43 |
| 17 | 3.89 | O 49% | 0.11 | 0.85 | 0.65 | 0.54 |
| 18 | 4.18 | O 60% | 0.73 | 2.72 | 0.83 | 1.43 |
| 19 | 4.21 | O 52% | 0.25 | 0.82 | 0.72 | 0.60 |
| 20 | 4.57 | O 47% | 0.42 | 1.14 | 1.12 | 0.89 |
| 21 | 4.66 | O 46% | 0.17 | 0.20 | 0.26 | 0.21 |
| 22 | 4.97 | O 47% | 0.31 | 0.98 | 0.58 | 0.62 |
| 23 | 5.06 | N 56% | 0.41 | 1.44 | 1.89 | 1.25 |
| 24 | 5.15 | O 45% | −0.37 | 1.70 | 0.41 | 0.58 |
| 25 | 5.27 | O 48% | 0.08 | 0.54 | 0.67 | 0.43 |
| 26 | 5.35 | N 59% | 0.62 | 2.16 | 1.26 | 1.35 |
| 27 | 5.48 | O 52% | 0.08 | 0.82 | 0.57 | 0.49 |
| 28 | 5.59 | O 53% | 1.33 | 1.27 | 0.57 | 1.06 |
| 29 | 5.64 | N 44% | 0.51 | 1.47 | 0.86 | 0.95 |
| 30 | 5.79 | N 59% | 0.82 | 0.74 | 1.18 | 0.91 |
| 31 | 5.90 | N 45% | 1.01 | 0.59 | 0.65 | 0.75 |
| 32 | 6.13 | O 63% | 0.08 | 0.66 | −0.08 | 0.22 |
| 33 | 6.26 | O 48% | 0.78 | 1.18 | 0.34 | 0.77 |
| 34 | 6.38 | O 48% | 1.05 | 1.78 | 0.75 | 1.19 |
| 35 | 6.61 | O 55% | 0.69 | 1.44 | 0.51 | 0.88 |
| 36 | 6.64 | O 68% | −0.11 | 0.73 | −0.19 | 0.15 |
| 37 | 7.04 | N 40% | 0.11 | 0.62 | 0.56 | 0.43 |
| 38 | 7.15 | O 66% | 0.47 | 0.83 | 0.25 | 0.52 |
| 39 | 7.25 | O 52% | 0.10 | 0.48 | 0.24 | 0.28 |
| 40 | 7.47 | O 51% | 0.12 | 0.47 | 0.68 | 0.43 |
| 41 | 7.64 | O 51% | 0.22 | 0.48 | 0.66 | 0.45 |
| 42 | 7.79 | O 51% | −0.49 | 0.40 | 0.22 | 0.04 |
| 43 | 7.99 | O 50% | 0.20 | 0.56 | 0.60 | 0.45 |
| 44 | 8.03 | O 67% | 0.14 | 0.35 | 0.34 | 0.27 |
| 45 | 8.12 | O 65% | 0.04 | 0.29 | −0.15 | 0.06 |
| 46 | 8.40 | O 65% | 0.63 | 0.52 | 0.43 | 0.53 |
| 47 | 8.50 | O 62% | −0.05 | 0.53 | 0.17 | 0.22 |
| 48 | 8.73 | Al 48% | 0.33 | 0.07 | 0.28 | 0.23 |
| 49 | 8.85 | O 54% | 0.03 | 0.12 | 0.07 | 0.07 |
| 50 | 9.16 | O 47% | 0.13 | 0.83 | −0.01 | 0.32 |
| 51 | 9.23 | O 59% | 0.30 | 0.20 | 0.17 | 0.22 |
| 52 | 9.48 | O 61% | −0.02 | 0.33 | 0.00 | 0.10 |
| 53 | 9.94 | O 55% | −0.11 | 0.00 | 0.00 | −0.04 |
| 54 | 10.04 | O 62% | −0.04 | 0.89 | 0.38 | 0.41 |
| 55 | 10.45 | O 67% | 0.59 | 0.47 | 0.31 | 0.46 |
| 56 | 10.50 | O 71% | 0.32 | 0.18 | 0.30 | 0.27 |
| 57 | 10.69 | O 59% | 0.25 | 0.25 | 0.26 | 0.25 |
| 58 | 10.90 | O 58% | 0.24 | 0.38 | 0.08 | 0.23 |
| 59 | 10.97 | O 64% | 0.05 | 0.44 | 0.29 | 0.26 |
| 60 | 11.36 | O 52% | 0.21 | 0.28 | 0.33 | 0.27 |
| 61 | 11.67 | O 60% | 0.65 | 0.36 | 0.59 | 0.53 |
| 62 | 11.76 | O 68% | 0.48 | 0.09 | 0.24 | 0.27 |
| 63 | 11.81 | O 62% | 0.16 | 0.36 | 0.31 | 0.28 |
| 64 | 12.16 | O 63% | 0.22 | 0.48 | 0.27 | 0.32 |
| 65 | 12.54 | O 59% | 0.50 | 0.32 | 0.52 | 0.45 |
| 66 | 12.65 | O 76% | 0.35 | 0.35 | 0.42 | 0.37 |
| 67 | 12.95 | O 73% | 0.36 | 0.39 | 0.54 | 0.43 |
| 68 | 13.35 | O 70% | 0.78 | 0.40 | 0.84 | 0.67 |
| 69 | 13.36 | O 62% | 0.58 | 0.53 | 0.64 | 0.59 |
| 70 | 13.61 | O 62% | 0.56 | 0.34 | 0.49 | 0.46 |
| 71 | 13.90 | O 67% | 0.56 | 0.52 | 0.51 | 0.53 |
| 72 | 14.19 | O 65% | 0.37 | 0.38 | 0.40 | 0.38 |
| 73 | 14.34 | O 71% | 0.69 | 0.40 | 0.47 | 0.52 |
| 74 | 14.62 | O 52% | 0.41 | 0.28 | 0.43 | 0.37 |
| 75 | 14.74 | O 56% | 0.58 | 0.45 | 0.57 | 0.53 |
| 76 | 15.06 | O 64% | 0.34 | 0.31 | 0.33 | 0.32 |
| 77 | 15.34 | O 60% | 0.60 | 0.56 | 0.60 | 0.59 |
| 78 | 15.36 | O 61% | 0.62 | 0.64 | 0.60 | 0.62 |
| 79 | 15.53 | O 58% | 0.81 | 0.76 | 0.55 | 0.71 |
| 80 | 15.86 | O 59% | 0.78 | 0.76 | 0.67 | 0.74 |
| 81 | 15.93 | O 53% | 0.69 | 0.52 | 0.66 | 0.62 |
| 82 | 16.29 | O 64% | 0.39 | 0.51 | 0.40 | 0.43 |
| 83 | 16.41 | O 59% | 0.64 | 0.66 | 0.63 | 0.64 |
| 84 | 16.82 | O 62% | 0.60 | 0.50 | 0.53 | 0.55 |
| 85 | 17.12 | O 68% | 0.84 | 0.67 | 0.82 | 0.78 |
| 86 | 17.36 | O 61% | 0.90 | 0.60 | 0.30 | 0.60 |
| 87 | 17.52 | O 60% | 0.65 | 0.63 | 0.40 | 0.56 |
| 88 | 17.85 | O 50% | 0.86 | 0.57 | 0.59 | 0.67 |
| 89 | 18.10 | O 57% | 0.83 | 0.77 | 0.88 | 0.83 |
| 90 | 18.56 | O 58% | 0.77 | 0.70 | 0.45 | 0.64 |
| 91 | 18.78 | Al 53% | 0.92 | 0.67 | 0.65 | 0.75 |
| 92 | 19.17 | O 54% | 1.03 | 1.00 | 0.99 | 1.01 |
| 93 | 19.54 | O 55% | 0.74 | 0.72 | 0.72 | 0.73 |
| 94 | 19.65 | O 48% | 0.98 | 0.69 | 0.73 | 0.80 |
| 95 | 20.09 | O 40% | 0.92 | 0.53 | 0.58 | 0.68 |
| 96 | 20.22 | O 43% | 0.85 | 0.49 | 0.56 | 0.63 |
| 97 | 20.47 | O 42% | 0.94 | 0.38 | 0.44 | 0.58 |
| 98 | 20.55 | O 60% | 0.80 | 0.40 | 0.64 | 0.61 |
| 99 | 20.97 | O 51% | 0.82 | 0.16 | 0.42 | 0.47 |
| 100 | 21.25 | O 46% | 1.10 | 0.39 | 0.39 | 0.63 |
| 101 | 21.45 | O 48% | 0.88 | 0.42 | 0.65 | 0.65 |
| 102 | 21.67 | O 46% | 0.89 | 0.39 | 0.70 | 0.66 |
| 103 | 21.90 | Al 45% | 0.80 | 0.55 | 0.57 | 0.64 |
| 104 | 22.19 | O 44% | 0.85 | 0.56 | 0.68 | 0.70 |
| 105 | 22.25 | O 40% | 1.27 | 0.43 | 0.94 | 0.88 |
| 106 | 22.82 | O 44% | 0.67 | 0.40 | 0.59 | 0.55 |
| 107 | 23.56 | O 77% | 1.11 | 1.11 | 1.33 | 1.19 |
| 108 | 24.20 | O 77% | 1.25 | 0.96 | 1.21 | 1.14 |
| 109 | 24.89 | O 78% | 0.94 | 0.86 | 1.16 | 0.99 |
| 110 | 25.83 | O 74% | 1.21 | 0.51 | 0.51 | 0.74 |
| 111 | 26.68 | O 85% | 0.95 | 1.00 | 0.88 | 0.94 |
| 112 | 27.29 | O 86% | 1.10 | 0.86 | 1.47 | 1.14 |
| 113 | 27.47 | O 78% | 0.81 | 1.45 | 0.93 | 1.06 |
| 114 | 29.12 | O 69% | −0.46 | −1.11 | −0.10 | −0.56 |
| 115 | 31.72 | O 72% | 0.58 | 0.51 | 0.23 | 0.44 |
| 116 | 32.35 | O 75% | 0.70 | 0.38 | 0.46 | 0.51 |
| 117 | 32.60 | O 80% | 0.36 | 0.58 | 0.58 | 0.51 |
| 118 | 32.64 | O 71% | 0.67 | 0.26 | 0.43 | 0.45 |
| 119 | 32.86 | O 74% | 0.35 | 0.18 | 0.61 | 0.38 |
| 120 | 33.02 | O 83% | 0.64 | 0.43 | 0.39 | 0.49 |
| 121 | 33.56 | O 74% | 0.72 | 0.35 | 0.49 | 0.52 |
| 122 | 33.85 | O 73% | 0.79 | 0.40 | 0.37 | 0.52 |
| 123 | 34.00 | O 77% | 0.62 | 0.45 | 0.31 | 0.46 |
| 124 | 34.38 | O 76% | 0.57 | 0.51 | 0.41 | 0.49 |
| 125 | 34.74 | O 68% | 0.53 | 0.39 | 0.34 | 0.42 |
| 126 | 35.03 | O 65% | 0.79 | 0.45 | 0.19 | 0.48 |
| 127 | 35.20 | O 70% | 0.74 | 0.33 | 0.36 | 0.48 |
| 128 | 35.78 | O 71% | 0.31 | 0.01 | 0.21 | 0.18 |
| 129 | 36.17 | O 62% | 0.70 | 0.65 | 0.23 | 0.53 |
| 130 | 71.00 | N 100% | 0.04 | 0.02 | 0.03 | 0.03 |
| 131 | 71.17 | N 100% | 0.03 | 0.01 | 0.02 | 0.02 |
| 132 | 72.36 | N 100% | 0.02 | 0.12 | 0.16 | 0.10 |

Over the whole mesh, with the branches numbered by frequency at each wave vector:

| Branch | Range (THz) | Mean γ | Its standard deviation | Heat capacity at 300 K (k) | Mostly |
| --- | --- | --- | --- | --- | --- |
| 1 | 0.45 to 1.25 | −3.98 | 1.06 | 0.997 | N 85% |
| 2 | 0.59 to 1.70 | 1.02 | 1.12 | 0.995 | N 71% |
| 3 | 0.99 to 2.06 | −0.11 | 0.78 | 0.993 | N 49% |
| 4 | 1.31 to 2.34 | −0.09 | 1.06 | 0.992 | N 44% |
| 5 | 1.70 to 2.48 | 0.00 | 0.95 | 0.990 | N 42% |
| 6 | 2.14 to 2.64 | −0.21 | 0.73 | 0.988 | O 42% |
| 7 | 2.43 to 2.81 | −0.14 | 0.56 | 0.985 | O 44% |
| 8 | 2.61 to 2.95 | 0.16 | 0.62 | 0.983 | O 44% |
| 9 | 2.82 to 3.08 | 0.54 | 0.60 | 0.981 | O 42% |
| 10 | 2.97 to 3.27 | 0.49 | 0.65 | 0.980 | O 43% |
| 11 | 3.13 to 3.38 | 0.55 | 0.52 | 0.978 | N 46% |
| 12 | 3.24 to 3.55 | 0.20 | 0.44 | 0.976 | O 45% |
| 13 | 3.35 to 3.63 | 0.16 | 0.44 | 0.975 | O 46% |
| 14 | 3.46 to 3.72 | 0.34 | 0.43 | 0.973 | O 44% |
| 15 | 3.56 to 3.93 | 0.42 | 0.41 | 0.971 | O 43% |
| 16 | 3.68 to 4.03 | 0.40 | 0.41 | 0.969 | O 45% |
| 17 | 3.80 to 4.17 | 0.43 | 0.34 | 0.967 | O 47% |
| 18 | 3.94 to 4.33 | 0.46 | 0.37 | 0.964 | O 50% |
| 19 | 4.15 to 4.49 | 0.58 | 0.38 | 0.961 | O 49% |
| 20 | 4.35 to 4.64 | 0.75 | 0.38 | 0.958 | O 45% |
| 21 | 4.50 to 4.79 | 0.69 | 0.42 | 0.955 | O 45% |
| 22 | 4.69 to 4.92 | 0.82 | 0.33 | 0.952 | O 41% |
| 23 | 4.81 to 5.07 | 0.77 | 0.33 | 0.949 | O 42% |
| 24 | 4.93 to 5.23 | 0.85 | 0.30 | 0.947 | O 44% |
| 25 | 5.06 to 5.38 | 0.73 | 0.30 | 0.944 | O 46% |
| 26 | 5.20 to 5.51 | 0.78 | 0.31 | 0.941 | O 43% |
| 27 | 5.34 to 5.61 | 0.81 | 0.27 | 0.938 | O 41% |
| 28 | 5.51 to 5.73 | 0.76 | 0.29 | 0.935 | N 42% |
| 29 | 5.59 to 5.86 | 0.67 | 0.24 | 0.933 | O 43% |
| 30 | 5.74 to 5.96 | 0.80 | 0.25 | 0.930 | N 45% |
| 31 | 5.84 to 6.15 | 0.62 | 0.23 | 0.928 | O 46% |
| 32 | 5.97 to 6.27 | 0.54 | 0.23 | 0.924 | O 55% |
| 33 | 6.12 to 6.37 | 0.60 | 0.24 | 0.921 | O 55% |
| 34 | 6.29 to 6.55 | 0.60 | 0.23 | 0.917 | O 54% |
| 35 | 6.40 to 6.70 | 0.74 | 0.21 | 0.913 | O 51% |
| 36 | 6.56 to 6.86 | 0.62 | 0.18 | 0.910 | O 56% |
| 37 | 6.74 to 7.07 | 0.54 | 0.15 | 0.904 | O 53% |
| 38 | 6.89 to 7.18 | 0.48 | 0.14 | 0.901 | O 55% |
| 39 | 7.08 to 7.40 | 0.49 | 0.14 | 0.896 | O 52% |
| 40 | 7.25 to 7.57 | 0.57 | 0.13 | 0.892 | O 46% |
| 41 | 7.36 to 7.69 | 0.54 | 0.16 | 0.888 | O 52% |
| 42 | 7.50 to 7.90 | 0.39 | 0.16 | 0.882 | O 55% |
| 43 | 7.71 to 8.09 | 0.33 | 0.15 | 0.877 | O 58% |
| 44 | 7.88 to 8.23 | 0.29 | 0.16 | 0.872 | O 58% |
| 45 | 8.01 to 8.42 | 0.28 | 0.13 | 0.867 | O 58% |
| 46 | 8.23 to 8.63 | 0.32 | 0.15 | 0.862 | O 59% |
| 47 | 8.46 to 8.82 | 0.25 | 0.13 | 0.856 | O 59% |
| 48 | 8.69 to 8.93 | 0.20 | 0.13 | 0.850 | O 60% |
| 49 | 8.84 to 9.16 | 0.19 | 0.11 | 0.844 | O 57% |
| 50 | 9.03 to 9.27 | 0.20 | 0.11 | 0.839 | O 57% |
| 51 | 9.17 to 9.45 | 0.18 | 0.09 | 0.834 | O 58% |
| 52 | 9.44 to 9.70 | 0.28 | 0.12 | 0.825 | O 58% |
| 53 | 9.58 to 9.96 | 0.26 | 0.11 | 0.820 | O 57% |
| 54 | 9.75 to 10.30 | 0.31 | 0.08 | 0.812 | O 57% |
| 55 | 9.98 to 10.46 | 0.27 | 0.08 | 0.803 | O 59% |
| 56 | 10.22 to 10.63 | 0.24 | 0.07 | 0.796 | O 60% |
| 57 | 10.47 to 10.89 | 0.28 | 0.07 | 0.788 | O 56% |
| 58 | 10.78 to 11.12 | 0.34 | 0.08 | 0.779 | O 60% |
| 59 | 10.95 to 11.35 | 0.33 | 0.06 | 0.772 | O 63% |
| 60 | 11.22 to 11.65 | 0.35 | 0.08 | 0.762 | O 64% |
| 61 | 11.47 to 11.79 | 0.33 | 0.07 | 0.755 | O 62% |
| 62 | 11.68 to 11.99 | 0.34 | 0.08 | 0.749 | O 63% |
| 63 | 11.80 to 12.10 | 0.32 | 0.07 | 0.744 | O 63% |
| 64 | 11.99 to 12.25 | 0.32 | 0.09 | 0.737 | O 62% |
| 65 | 12.26 to 12.55 | 0.39 | 0.08 | 0.728 | O 67% |
| 66 | 12.44 to 12.83 | 0.43 | 0.06 | 0.719 | O 67% |
| 67 | 12.64 to 13.03 | 0.42 | 0.09 | 0.711 | O 67% |
| 68 | 12.89 to 13.30 | 0.55 | 0.12 | 0.702 | O 68% |
| 69 | 13.11 to 13.58 | 0.51 | 0.08 | 0.694 | O 66% |
| 70 | 13.25 to 13.87 | 0.48 | 0.10 | 0.686 | O 64% |
| 71 | 13.57 to 14.01 | 0.51 | 0.07 | 0.676 | O 65% |
| 72 | 13.83 to 14.33 | 0.48 | 0.09 | 0.667 | O 61% |
| 73 | 14.05 to 14.49 | 0.50 | 0.06 | 0.658 | O 66% |
| 74 | 14.36 to 14.75 | 0.51 | 0.06 | 0.649 | O 64% |
| 75 | 14.70 to 15.05 | 0.52 | 0.06 | 0.638 | O 64% |
| 76 | 14.88 to 15.33 | 0.54 | 0.10 | 0.630 | O 64% |
| 77 | 15.02 to 15.46 | 0.59 | 0.09 | 0.623 | O 64% |
| 78 | 15.29 to 15.64 | 0.59 | 0.08 | 0.615 | O 63% |
| 79 | 15.50 to 15.90 | 0.58 | 0.05 | 0.606 | O 61% |
| 80 | 15.64 to 16.12 | 0.59 | 0.09 | 0.597 | O 60% |
| 81 | 15.98 to 16.41 | 0.60 | 0.07 | 0.588 | O 59% |
| 82 | 16.25 to 16.56 | 0.53 | 0.07 | 0.580 | O 60% |
| 83 | 16.41 to 16.88 | 0.56 | 0.08 | 0.570 | O 60% |
| 84 | 16.78 to 17.22 | 0.65 | 0.09 | 0.558 | O 63% |
| 85 | 16.97 to 17.57 | 0.66 | 0.07 | 0.547 | O 57% |
| 86 | 17.37 to 17.76 | 0.60 | 0.06 | 0.537 | O 57% |
| 87 | 17.56 to 17.99 | 0.57 | 0.06 | 0.530 | O 58% |
| 88 | 17.78 to 18.35 | 0.62 | 0.05 | 0.520 | O 54% |
| 89 | 18.07 to 18.51 | 0.67 | 0.10 | 0.511 | O 52% |
| 90 | 18.44 to 18.76 | 0.75 | 0.09 | 0.501 | O 55% |
| 91 | 18.69 to 18.95 | 0.78 | 0.09 | 0.493 | O 50% |
| 92 | 18.96 to 19.25 | 0.78 | 0.07 | 0.485 | O 48% |
| 93 | 19.14 to 19.79 | 0.75 | 0.06 | 0.473 | O 48% |
| 94 | 19.45 to 20.14 | 0.77 | 0.06 | 0.460 | O 49% |
| 95 | 20.05 to 20.35 | 0.69 | 0.04 | 0.447 | O 45% |
| 96 | 20.20 to 20.64 | 0.67 | 0.05 | 0.441 | Al 42% |
| 97 | 20.44 to 20.76 | 0.62 | 0.04 | 0.433 | O 43% |
| 98 | 20.64 to 21.05 | 0.62 | 0.05 | 0.425 | O 46% |
| 99 | 20.89 to 21.19 | 0.59 | 0.06 | 0.420 | O 48% |
| 100 | 21.07 to 21.40 | 0.58 | 0.06 | 0.414 | O 52% |
| 101 | 21.22 to 21.63 | 0.63 | 0.03 | 0.406 | O 47% |
| 102 | 21.52 to 21.88 | 0.65 | 0.04 | 0.399 | O 46% |
| 103 | 21.77 to 22.08 | 0.68 | 0.04 | 0.392 | O 43% |
| 104 | 21.94 to 22.27 | 0.69 | 0.04 | 0.386 | O 44% |
| 105 | 22.26 to 22.53 | 0.81 | 0.05 | 0.378 | O 43% |
| 106 | 22.64 to 22.99 | 0.60 | 0.02 | 0.365 | O 47% |
| 107 | 23.57 to 24.19 | 1.14 | 0.03 | 0.337 | O 76% |
| 108 | 24.22 to 24.56 | 1.09 | 0.02 | 0.321 | O 76% |
| 109 | 24.75 to 25.04 | 1.01 | 0.02 | 0.307 | O 77% |
| 110 | 25.79 to 26.22 | 0.74 | 0.02 | 0.280 | O 73% |
| 111 | 26.70 to 27.03 | 0.93 | 0.05 | 0.258 | O 84% |
| 112 | 27.20 to 27.42 | 1.11 | 0.02 | 0.248 | O 84% |
| 113 | 27.42 to 27.68 | 1.07 | 0.02 | 0.243 | O 80% |
| 114 | 29.12 to 29.72 | −0.52 | 0.04 | 0.206 | O 69% |
| 115 | 31.71 to 31.94 | 0.43 | 0.01 | 0.161 | O 73% |
| 116 | 32.37 to 32.55 | 0.50 | 0.02 | 0.152 | O 76% |
| 117 | 32.54 to 32.69 | 0.47 | 0.02 | 0.149 | O 75% |
| 118 | 32.64 to 32.85 | 0.46 | 0.03 | 0.148 | O 77% |
| 119 | 32.78 to 33.00 | 0.42 | 0.04 | 0.145 | O 78% |
| 120 | 33.03 to 33.19 | 0.47 | 0.04 | 0.142 | O 80% |
| 121 | 33.53 to 33.81 | 0.50 | 0.03 | 0.134 | O 74% |
| 122 | 33.79 to 33.99 | 0.48 | 0.04 | 0.131 | O 74% |
| 123 | 33.95 to 34.38 | 0.46 | 0.05 | 0.128 | O 74% |
| 124 | 34.28 to 34.68 | 0.47 | 0.06 | 0.123 | O 73% |
| 125 | 34.57 to 34.98 | 0.50 | 0.05 | 0.120 | O 70% |
| 126 | 34.97 to 35.17 | 0.46 | 0.03 | 0.116 | O 69% |
| 127 | 35.25 to 36.03 | 0.39 | 0.06 | 0.110 | O 67% |
| 128 | 35.60 to 36.38 | 0.40 | 0.09 | 0.106 | O 66% |
| 129 | 36.21 to 37.48 | 0.38 | 0.05 | 0.095 | O 64% |
| 130 | 71.00 to 71.00 | 0.03 | 0.00 | 0.002 | N 100% |
| 131 | 71.17 to 71.17 | 0.02 | 0.00 | 0.001 | N 100% |
| 132 | 72.36 to 72.36 | 0.10 | 0.00 | 0.001 | N 100% |

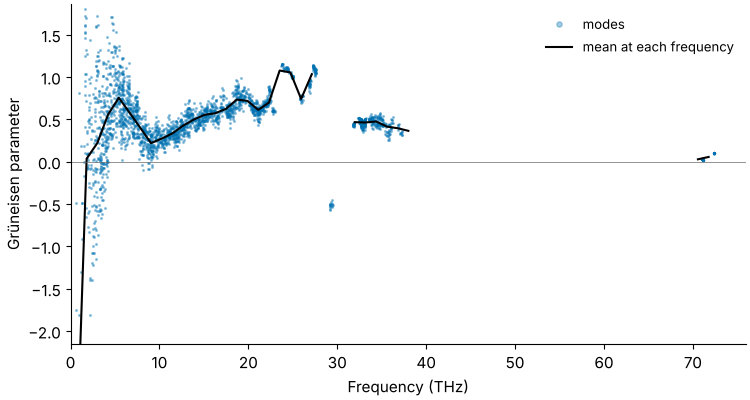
The volume Grüneisen parameters of 2,500 modes of S3 picked at random from the mesh, of which 34 lie outside the plot. A positive one softens as the crystal swells. Modes with a negative one hold 8.3% of the heat capacity at 300 K.

#### Expansion to first order

Warming at a fixed cell builds up a thermal pressure, positive in compression, whose slope with temperature is Σ c·γᵢ/V over the modes, where c is a mode's heat capacity. Letting the cell yield turns that into α = S·Σ c·γ/V. At 300 K, Cv = 1.9259 k per atom and V = 12.759 Å³ per atom, so Cv/V = 2.0841 MPa/K.

| Direction | γ, weighted by heat capacity | Thermal pressure's slope (MPa/K) | α (10⁻⁶/K) |
| --- | --- | --- | --- |
| xx | 0.415 | 0.865 | 1.67 |
| yy | 0.512 | 1.067 | 8.11 |
| zz | 0.363 | 0.757 | 2.89 |
| yz | 0.013 | 0.027 | 3.68 |
| xz | −0.019 | −0.039 | −2.95 |
| xy | 0.116 | 0.241 | 6.57 |

The first three add up to a volume coefficient of 12.7×10⁻⁶/K, and the shears are engineering strains. The tensor's principal values are −0.9, 3.9, 9.7×10⁻⁶/K. Zero-point motion alone swells the static cell by 0.78% in volume. The heat capacity at constant pressure adds T·V·α·C·α, which is 0.0039 k per atom at 300 K.

| T (K) | γ = αBV/Cv | α along a (10⁻⁶/K) | along b | along c | α volume | Volume over the static one (%) | Cp (J/(K mol of atoms)) |
| --- | --- | --- | --- | --- | --- | --- | --- |
| 30 | −0.268 | 0.76 | −0.36 | −0.99 | −0.46 | 0.775 | 0.955 |
| 40 | 0.003 | 0.78 | 0.23 | −1.08 | 0.01 | 0.775 | 1.689 |
| 50 | 0.151 | 0.71 | 1.00 | −1.04 | 0.68 | 0.775 | 2.486 |
| 75 | 0.308 | 0.45 | 3.00 | −0.74 | 2.49 | 0.779 | 4.491 |
| 100 | 0.359 | 0.29 | 4.61 | −0.37 | 4.11 | 0.788 | 6.350 |
| 125 | 0.381 | 0.26 | 5.82 | 0.00 | 5.52 | 0.800 | 8.038 |
| 150 | 0.395 | 0.35 | 6.73 | 0.37 | 6.81 | 0.815 | 9.566 |
| 200 | 0.415 | 0.74 | 7.99 | 1.07 | 9.11 | 0.855 | 12.196 |
| 250 | 0.428 | 1.21 | 8.83 | 1.71 | 11.06 | 0.906 | 14.327 |
| 300 | 0.438 | 1.67 | 9.43 | 2.24 | 12.66 | 0.965 | 16.045 |
| 350 | 0.445 | 2.07 | 9.87 | 2.67 | 13.95 | 1.032 | 17.430 |
| 400 | 0.449 | 2.40 | 10.20 | 3.02 | 14.99 | 1.104 | 18.548 |
| 450 | 0.452 | 2.68 | 10.47 | 3.30 | 15.82 | 1.181 | 19.457 |
| 500 | 0.454 | 2.91 | 10.68 | 3.53 | 16.49 | 1.262 | 20.201 |
| 600 | 0.457 | 3.26 | 10.98 | 3.87 | 17.49 | 1.432 | 21.329 |
| 700 | 0.458 | 3.50 | 11.18 | 4.10 | 18.16 | 1.611 | 22.129 |
| 800 | 0.458 | 3.67 | 11.33 | 4.26 | 18.64 | 1.795 | 22.718 |
| 900 | 0.458 | 3.80 | 11.43 | 4.38 | 18.98 | 1.983 | 23.165 |
| 1000 | 0.458 | 3.89 | 11.51 | 4.47 | 19.24 | 2.174 | 23.512 |

Under 30 K the mesh is too coarse for the few modes that count.

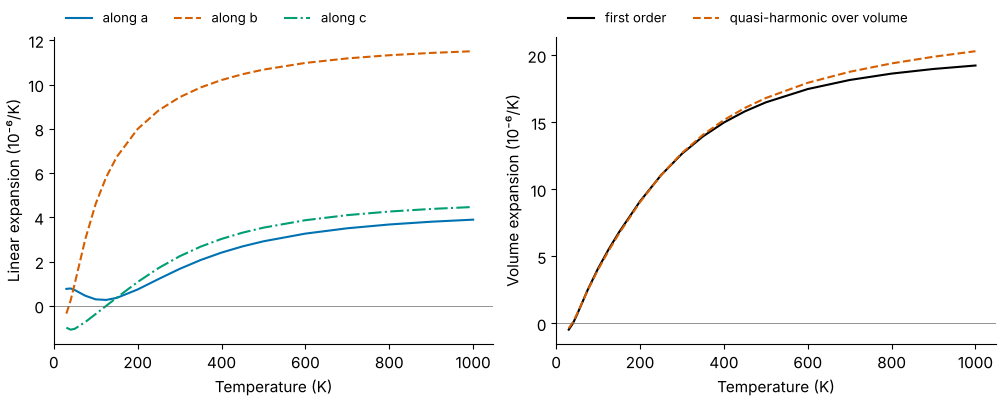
The coefficients of thermal expansion of S3, along the conventional cell's axes to first order (left) and of its volume (right). The quasi-harmonic curve ends where its least free energy leaves the volumes in the fit, or at 1,000 K.

#### The quasi-harmonic approximation over volume

At each of these volumes the cell's shape and the atoms were relaxed in the static potential, and the phonons were calculated again. Energies are in meV per atom, the static one being measured from the static minimum.

| Change (%) | Volume (Å³/atom) | Static energy | Static pressure (GPa) | Lowest mode (THz) | Mean (THz) | Phonons' free energy at 0 K | 300 K | 600 K | 900 K | In the fit |
| --- | --- | --- | --- | --- | --- | --- | --- | --- | --- | --- |
| −3.5 | 12.312 | 3.67 | 2.680 | 0.45 | 16.043 | 99.52 | 76.82 | 5.67 | −98.95 | yes |
| −2.0 | 12.503 | 1.18 | 1.495 | 0.45 | 15.934 | 98.84 | 76.00 | 4.46 | −100.60 | yes |
| −1.0 | 12.631 | 0.29 | 0.734 | 0.44 | 15.861 | 98.39 | 75.46 | 3.67 | −101.69 | yes |
| 0.0 | 12.759 | 0.00 | 0.000 | 0.45 | 15.789 | 97.95 | 74.91 | 2.87 | −102.81 | yes |
| 1.0 | 12.886 | 0.28 | −0.708 | 0.44 | 15.718 | 97.50 | 74.36 | 2.06 | −103.93 | yes |
| 2.0 | 13.014 | 1.12 | −1.385 | 0.45 | 15.648 | 97.07 | 73.82 | 1.25 | −105.05 | yes |
| 3.5 | 13.205 | 3.36 | −2.352 | 0.45 | 15.544 | 96.43 | 73.00 | 0.01 | −106.77 | yes |
| 5.0 | 13.397 | 6.72 | −3.275 | 0.46 | 15.443 | 95.80 | 72.21 | −1.16 | −108.38 | yes |
| 7.0 | 13.652 | 12.90 | −4.485 | 0.47 | 15.303 | 94.93 | 71.11 | −2.80 | −110.66 | yes |
| 9.5 | 13.971 | 23.30 | −5.946 | 0.49 | 15.122 | 93.81 | 69.67 | −4.95 | −113.65 | yes |

The static energy is fitted by a third-order Birch–Murnaghan curve, which gives the calculated pressures within 0.07 GPa, and the phonons' free energy by a parabola, which misses it at 300 K by at most 0.028 meV per atom. Their sum F is least at the equilibrium volume. There B = V·∂²F/∂V², α = (∂s/∂V)/B with s the entropy, and Cp = Cv + T·V·B·α².

| T (K) | Volume (Å³/atom) | B (GPa) | α volume (10⁻⁶/K) | The same to first order | Cp (J/(K mol of atoms)) |
| --- | --- | --- | --- | --- | --- |
| 0 | 12.8606 | 70.4 | 0.0 | 0.0 | 0.000 |
| 50 | 12.8606 | 70.4 | 0.7 | 0.7 | 2.503 |
| 75 | 12.8611 | 70.3 | 2.5 | 2.5 | 4.514 |
| 100 | 12.8623 | 70.3 | 4.0 | 4.1 | 6.375 |
| 125 | 12.8640 | 70.2 | 5.4 | 5.5 | 8.065 |
| 150 | 12.8656 | 70.2 | 6.7 | 6.8 | 9.596 |
| 200 | 12.8710 | 70.1 | 9.1 | 9.1 | 12.231 |
| 250 | 12.8772 | 70.0 | 11.1 | 11.1 | 14.365 |
| 300 | 12.8851 | 69.8 | 12.7 | 12.7 | 16.084 |
| 350 | 12.8938 | 69.7 | 14.1 | 14.0 | 17.468 |
| 400 | 12.9029 | 69.5 | 15.2 | 15.0 | 18.585 |
| 450 | 12.9133 | 69.4 | 16.1 | 15.8 | 19.491 |
| 500 | 12.9237 | 69.2 | 16.8 | 16.5 | 20.233 |
| 600 | 12.9465 | 68.9 | 18.0 | 17.5 | 21.358 |
| 700 | 12.9701 | 68.5 | 18.8 | 18.2 | 22.155 |
| 800 | 12.9950 | 68.1 | 19.4 | 18.6 | 22.741 |
| 900 | 13.0207 | 67.8 | 19.9 | 19.0 | 23.186 |
| 1000 | 13.0468 | 67.4 | 20.3 | 19.2 | 23.534 |

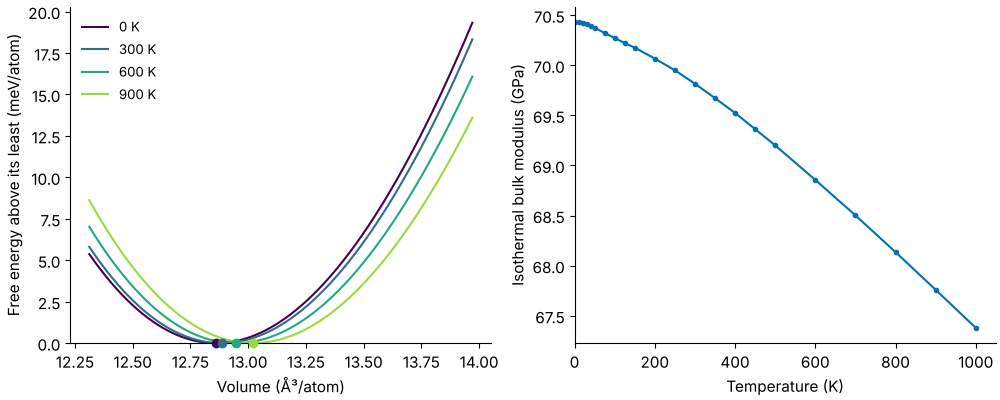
The fitted quasi-harmonic free energy of S3 against volume, each curve measured from its own lowest value, with a dot on each minimum that lies inside the range (left). The bulk modulus is the curvature at the minimum (right).

#### Error bars

The first-order calculation was repeated with a supercell of 1496 atoms, a mesh of 6×6×4 and strains of ±1.0%. Its lowest mode is 0.48 THz. At 300 K the two runs give the following.

| Run | α along a (10⁻⁶/K) | along b | along c | α volume | γ = αBV/Cv | Static B (GPa) | Cp (J/(K mol of atoms)) | Entropy (J/(K mol of atoms)) |
| --- | --- | --- | --- | --- | --- | --- | --- | --- |
| Main | 1.67 | 9.43 | 2.24 | 12.66 | 0.44 | 72.13 | 16.05 | 16.19 |
| Repeated | 1.13 | 9.94 | 2.30 | 12.00 | 0.42 | 72.13 | 16.04 | 16.19 |

The fit over volume was repeated without an outer volume.

| Fit | B (GPa) | α volume (10⁻⁶/K) |
| --- | --- | --- |
| All volumes | 69.82 | 12.71 |
| Without the smallest | 69.10 | 12.86 |
| Without the largest | 70.13 | 12.65 |

| Value | Source | Arithmetic | Change |
| --- | --- | --- | --- |
| Volume expansion, first order (10⁻⁶/K) | supercell, mesh and strain | 12.00 − 12.66 | −0.66 |
| Volume expansion, first order (10⁻⁶/K) | the two theories | 12.71 − 12.66 | 0.05 |
| Volume expansion, quasi-harmonic over volume (10⁻⁶/K) | the two theories | 12.66 − 12.71 | −0.05 |
| Volume expansion, quasi-harmonic over volume (10⁻⁶/K) | the fit's range | 12.86 − 12.71 | 0.15 |
| Grüneisen parameter, αBV/Cv | supercell, mesh and strain | 0.42 − 0.44 | −0.02 |
| Grüneisen parameter, αBV/Cv | the two theories | 0.05 × 0.0346, which is BV/Cv in 10⁶ K | 0.00 |
| Cp (J/(K mol of atoms)) | supercell, mesh and strain | 16.04 − 16.05 | −0.01 |
| Cp (J/(K mol of atoms)) | the expansion's bar | 2 × 0.66/14.44 × 0.03, which is Cp − Cv; 14.44 is the sum of the principal expansions without their signs | 0.00 |
| Vibrational entropy (J/(K mol of atoms)) | supercell, mesh and strain | 16.19 − 16.19 | 0.00 |
| Static bulk modulus (GPa) | supercell, mesh and strain | 72.13 − 72.13 | 0.00 |
| Bulk modulus, quasi-harmonic over volume (GPa) | the fit's range | 69.10 − 69.82 | −0.72 |

A value's bar is the root of the sum of the squares of its changes, and at least one in the last place that is printed.

### The polymorph's values

| At 300 K | Value | Error bar | The bar covers |
| --- | --- | --- | --- |
| Volume expansion, first order (10⁻⁶/K) | 12.7 | ±0.7 | supercell, mesh and strain; the two theories |
| Volume expansion, quasi-harmonic over volume (10⁻⁶/K) | 12.7 | ±0.2 | the two theories; the fit's range |
| Grüneisen parameter, αBV/Cv | 0.44 | ±0.02 | supercell, mesh and strain; the two theories |
| Cp (J/(K mol of atoms)) | 16.05 | ±0.01 | supercell, mesh and strain; the expansion's bar |
| Vibrational entropy (J/(K mol of atoms)) | 16.19 | ±0.01 | supercell, mesh and strain |
| Static bulk modulus (GPa) | 72.1 | ±0.1 | supercell, mesh and strain |
| Bulk modulus, quasi-harmonic over volume (GPa) | 69.8 | ±0.7 | the fit's range |
| Cp (J/(g K)) | 0.819 | ±0.001 | supercell, mesh and strain; the expansion's bar |
| Debye temperature of the hot limit, from the mean square frequency (K) | 1262 | not calculated | nothing |

The linear expansion of S3 at 300 K, to first order and in 10⁻⁶/K, is:

| Run | Along a | Along b | Along c | Least principal value | Middle | Greatest |
| --- | --- | --- | --- | --- | --- | --- |
| Main | 1.7 | 9.4 | 2.2 | −0.9 | 3.9 | 9.7 |
| Repeated with other settings | 1.1 | 9.9 | 2.3 | −0.7 | 2.5 | 10.2 |

As a test, six supercells were drawn from the harmonic phonons' own distribution of displacements, with zero-point motion. This is the rms force that the harmonic constants miss in them, as a share of the whole, at the first of 100, 300 and 600 K where it passes 40%. The test's supercell is smaller than the phonons', and has harmonic constants of its own. A large share need not shift an element's mean frequency much.

| T (K) | All atoms of S3 | N | O | Al | P |
| --- | --- | --- | --- | --- | --- |
| 100 | 51% | 69% | 16% | 18% | 16% |

No bar covers anharmonicity beyond the quasi-harmonic level or the functional's error. In S3 51% of the rms force at 100 K isn't harmonic, so its values at that temperature and above are rough. No separate long-range electric term is added to the phonons, so the splitting of longitudinal from transverse optical modes is missing at Γ and rough near it. Values above room temperature assume that the phase survives.

## Inelastic neutron scattering of polymorph S3

The phonons here are calculated in the learned interatomic potential that was used for the structure search.

A neutron that creates a phonon loses that phonon's energy, so the scattering at each momentum transfer Q maps the spectrum. For one mode of angular frequency ω and eigenvector e, the strength is |Σ b·exp(−Q·U·Q/2)·(Q·e)/√m|²·(n + 1)·ħ/(2ω). Σ runs over the primitive cell's N atoms, b is the natural element's coherent scattering length in pymatgen's table, U the atom's mean square displacement, m its mass and n the mode's occupation. The dynamical matrix is taken at Q with the atoms' positions in its phases, so e already holds the phase factor through which the atoms interfere. S(Q, E) is the sum of the strengths in an energy bin, averaged over the directions of Q, and divided by N and by the bin's width. Modes under 0.1 THz are left out.

### Polymorph S3

The phonons are the learned potential's, from a supercell of 3168 atoms. In each of 40 shells of Q, 0.25 1/Å thick, 100 vectors were drawn at random. The table gives S(Q, E) in thousandths of fm² per meV and atom, averaged over ranges of Q in 1/Å. Empty rows are skipped. Below the optical modes the scattering comes from few of the vectors, and is the least sure. Warming fills the low modes, but its thermal factor also weakens every one-phonon line, so the warm spectrum can lie under the cold one at high energies.

| Energy (meV) | 20 K, Q 0 to 2 | 20 K, Q 2 to 4 | 20 K, Q 4 to 6 | 20 K, Q 6 to 8 | 20 K, Q 8 to 10 | 300 K, Q 2 to 10 |
| --- | --- | --- | --- | --- | --- | --- |
| 0.0 to 2.6 | 0.1 | 1.7 | 9.4 | 6.7 | 8.5 | 46.1 |
| 2.6 to 5.2 | 7.1 | 64.6 | 141.7 | 248.6 | 253.2 | 218.8 |
| 5.2 to 7.8 | 9.7 | 37.4 | 133.7 | 259.8 | 248.4 | 176.7 |
| 7.8 to 10.4 | 8.6 | 39.3 | 129.6 | 238.4 | 277.9 | 199.8 |
| 10.4 to 13.0 | 6.9 | 54.6 | 138.1 | 227.6 | 295.0 | 198.7 |
| 13.0 to 15.6 | 8.1 | 61.3 | 156.6 | 262.2 | 322.4 | 189.5 |
| 15.6 to 18.2 | 5.4 | 35.6 | 93.8 | 153.1 | 204.2 | 116.9 |
| 18.2 to 20.7 | 5.3 | 33.6 | 83.1 | 143.6 | 187.1 | 96.9 |
| 20.7 to 23.3 | 5.9 | 33.9 | 91.4 | 150.5 | 200.1 | 94.8 |
| 23.3 to 25.9 | 4.7 | 30.0 | 80.4 | 133.3 | 181.1 | 78.7 |
| 25.9 to 28.5 | 3.4 | 18.7 | 48.0 | 77.6 | 105.0 | 51.4 |
| 28.5 to 31.1 | 2.3 | 17.2 | 47.7 | 78.2 | 108.1 | 51.8 |
| 31.1 to 33.7 | 1.4 | 10.2 | 28.5 | 48.3 | 68.1 | 34.9 |
| 33.7 to 36.3 | 1.4 | 9.2 | 25.2 | 43.7 | 61.2 | 31.2 |
| 36.3 to 38.9 | 1.1 | 8.0 | 22.5 | 38.6 | 54.9 | 27.9 |
| 38.9 to 41.5 | 0.7 | 5.1 | 14.6 | 24.9 | 37.7 | 18.8 |
| 41.5 to 44.1 | 0.7 | 5.0 | 13.6 | 23.3 | 34.3 | 17.0 |
| 44.1 to 46.7 | 0.7 | 4.5 | 12.4 | 22.6 | 32.8 | 15.6 |
| 46.7 to 49.3 | 0.8 | 5.2 | 14.4 | 25.3 | 37.1 | 17.0 |
| 49.3 to 51.9 | 0.8 | 4.7 | 12.6 | 21.1 | 33.1 | 14.7 |
| 51.9 to 54.5 | 0.8 | 4.2 | 11.6 | 19.7 | 30.7 | 13.5 |
| 54.5 to 57.1 | 0.6 | 3.7 | 10.5 | 18.3 | 26.4 | 12.0 |
| 57.1 to 59.7 | 0.5 | 3.4 | 9.6 | 17.0 | 26.0 | 11.3 |
| 59.7 to 62.2 | 0.6 | 3.2 | 9.5 | 16.8 | 24.7 | 10.9 |
| 62.2 to 64.8 | 0.6 | 3.5 | 10.3 | 17.0 | 27.9 | 12.1 |
| 64.8 to 67.4 | 0.5 | 3.0 | 8.3 | 15.4 | 22.5 | 10.2 |
| 67.4 to 70.0 | 0.4 | 2.8 | 7.1 | 11.7 | 18.6 | 8.3 |
| 70.0 to 72.6 | 0.4 | 2.3 | 6.7 | 11.1 | 17.4 | 7.7 |
| 72.6 to 75.2 | 0.5 | 2.6 | 7.0 | 12.2 | 19.2 | 8.3 |
| 75.2 to 77.8 | 0.4 | 2.3 | 6.7 | 11.2 | 18.5 | 7.9 |
| 77.8 to 80.4 | 0.3 | 1.9 | 5.2 | 9.0 | 14.8 | 6.3 |
| 80.4 to 83.0 | 0.2 | 1.2 | 3.2 | 5.4 | 9.2 | 3.9 |
| 83.0 to 85.6 | 0.4 | 2.2 | 6.4 | 10.5 | 17.3 | 7.3 |
| 85.6 to 88.2 | 0.4 | 2.4 | 6.8 | 12.3 | 19.4 | 8.2 |
| 88.2 to 90.8 | 0.3 | 2.1 | 6.0 | 10.4 | 16.8 | 7.0 |
| 90.8 to 93.4 | 0.3 | 1.6 | 4.5 | 7.6 | 12.7 | 5.2 |
| 93.4 to 96.0 | 0.1 | 0.8 | 2.1 | 3.7 | 5.7 | 2.3 |
| 96.0 to 98.6 | 0.1 | 0.7 | 1.6 | 3.2 | 4.5 | 2.1 |
| 98.6 to 101.2 | 0.1 | 1.3 | 3.2 | 5.4 | 8.3 | 3.8 |
| 101.2 to 103.7 | 0.2 | 1.1 | 2.6 | 4.6 | 8.1 | 3.4 |
| 106.3 to 108.9 | 0.2 | 0.9 | 2.2 | 4.2 | 6.3 | 2.8 |
| 108.9 to 111.5 | 0.2 | 0.8 | 2.0 | 3.6 | 5.9 | 2.5 |
| 111.5 to 114.1 | 0.4 | 1.8 | 4.6 | 9.1 | 13.6 | 6.0 |
| 114.1 to 116.7 | 0.0 | 0.1 | 0.3 | 0.5 | 0.8 | 0.4 |
| 119.3 to 121.9 | 0.1 | 0.9 | 1.5 | 3.9 | 4.4 | 2.1 |
| 121.9 to 124.5 | 0.0 | 0.1 | 0.2 | 0.4 | 0.5 | 0.2 |
| 129.7 to 132.3 | 0.1 | 0.9 | 1.6 | 3.9 | 4.6 | 2.1 |
| 132.3 to 134.9 | 0.1 | 1.1 | 2.3 | 5.0 | 6.9 | 2.9 |
| 134.9 to 137.5 | 0.6 | 3.0 | 6.1 | 13.9 | 18.3 | 7.7 |
| 137.5 to 140.1 | 0.2 | 1.1 | 2.1 | 5.1 | 6.6 | 2.8 |
| 140.1 to 142.6 | 0.3 | 1.9 | 3.3 | 8.0 | 9.9 | 4.3 |
| 142.6 to 145.2 | 0.2 | 1.9 | 2.9 | 7.5 | 9.2 | 4.0 |
| 145.2 to 147.8 | 0.1 | 0.9 | 1.4 | 3.4 | 4.0 | 1.8 |
| 147.8 to 150.4 | 0.1 | 1.0 | 1.6 | 4.2 | 5.2 | 2.3 |
| 150.4 to 153.0 | 0.0 | 0.5 | 0.7 | 1.7 | 2.2 | 1.0 |
| 153.0 to 155.6 | 0.0 | 0.4 | 0.5 | 1.4 | 1.4 | 0.7 |
| 293.1 to 295.7 | 0.3 | 3.6 | 6.0 | 5.1 | 10.5 | 1.3 |
| 298.3 to 300.9 | 0.1 | 1.8 | 3.1 | 3.1 | 7.0 | 1.6 |

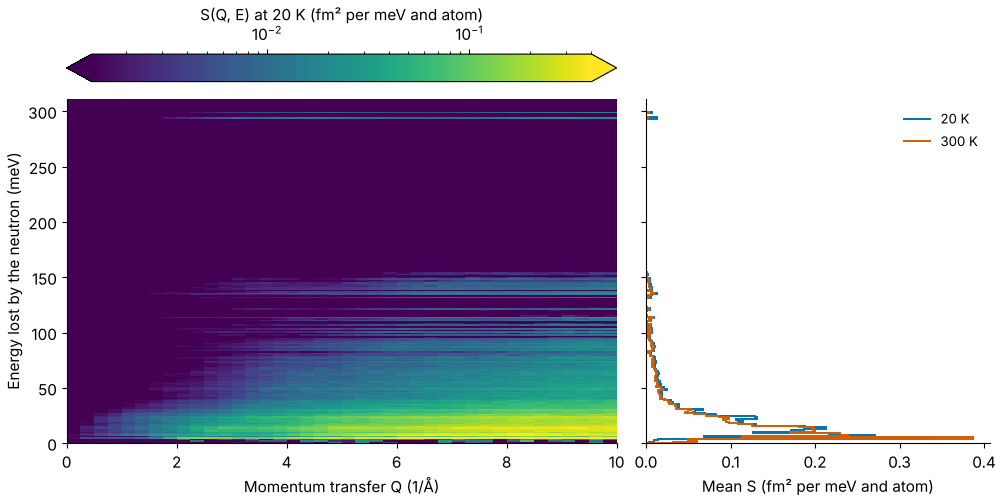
The coherent one-phonon scattering by a powder of S3 at 20 K (left, on a logarithmic scale), and its mean over Q from 2 to 10 1/Å at two temperatures (right). The speckle comes from sampling 100 vectors in each shell of Q.

These are the peaks of the mean spectrum at 20 K. A peak is a bin, 1.30 meV wide, that stands over three combined standard errors above the dip between it and any higher one. The search starts after the first bin that lies wholly above 0.1 THz, and at most the ten highest are listed.

| Energy (meV) | THz | S (fm² per meV and atom) | Standard error of S over ten batches of directions |
| --- | --- | --- | --- |
| 4.5 | 1.10 | 0.3402 | ±0.0055 |
| 7.1 | 1.72 | 0.2710 | ±0.0056 |
| 13.6 | 3.29 | 0.2135 | ±0.0026 |
| 22.7 | 5.49 | 0.1316 | ±0.0012 |
| 30.5 | 7.37 | 0.0676 | ±0.0012 |
| 42.1 | 10.19 | 0.0194 | ±0.0003 |
| 48.6 | 11.76 | 0.0245 | ±0.0006 |
| 52.5 | 12.70 | 0.0172 | ±0.0002 |
| 57.7 | 13.95 | 0.0145 | ±0.0002 |
| 62.9 | 15.21 | 0.0152 | ±0.0002 |

### Limits

As a test, six supercells were drawn from the harmonic phonons' own distribution of displacements, with zero-point motion. This is the rms force that the harmonic constants miss in them, as a share of the whole, at the first of 100, 300 and 600 K where it passes 40%. The test's supercell is smaller than the phonons', and has harmonic constants of its own. A large share need not shift an element's mean frequency much.

| T (K) | All atoms of S3 | N | O | Al | P |
| --- | --- | --- | --- | --- | --- |
| 100 | 51% | 69% | 16% | 18% | 16% |

The bars cover the sampling alone. Incoherent scattering, absorption, scattering by several phonons and the modes' widths are left out, as is which Q and E an instrument can reach. In S3 51% of the rms force at 100 K isn't harmonic, so its values at that temperature and above are rough. No separate long-range electric term is added to the phonons, so the splitting of longitudinal from transverse optical modes is missing at Γ and rough near it.

## Powder patterns and thermal motion of polymorph S3

DFT here is VASP in r²SCAN+rVV10.

The phonons here are calculated in the learned interatomic potential that was used for the structure search.

A powder pattern is how a laboratory would recognise the phase. The lines' places follow from the cell by Bragg's law, λ = 2d sin θ, and their strengths from the structure factor F = Σ f·exp(−2π² g·U·g)·exp(2πi g·r), summed over the atoms. Here g is the reciprocal vector of length 1/d, r an atom's place, U its tensor of mean square displacements, and f its scattering strength. For X-rays f starts at the atomic number and falls with sin θ/λ, and for neutrons it's a fixed length, which doesn't grow with the atomic number. Both come from standard tables for neutral, natural atoms. The wavelength is set to λ = 1.5406 Å (copper Kα₁) throughout.

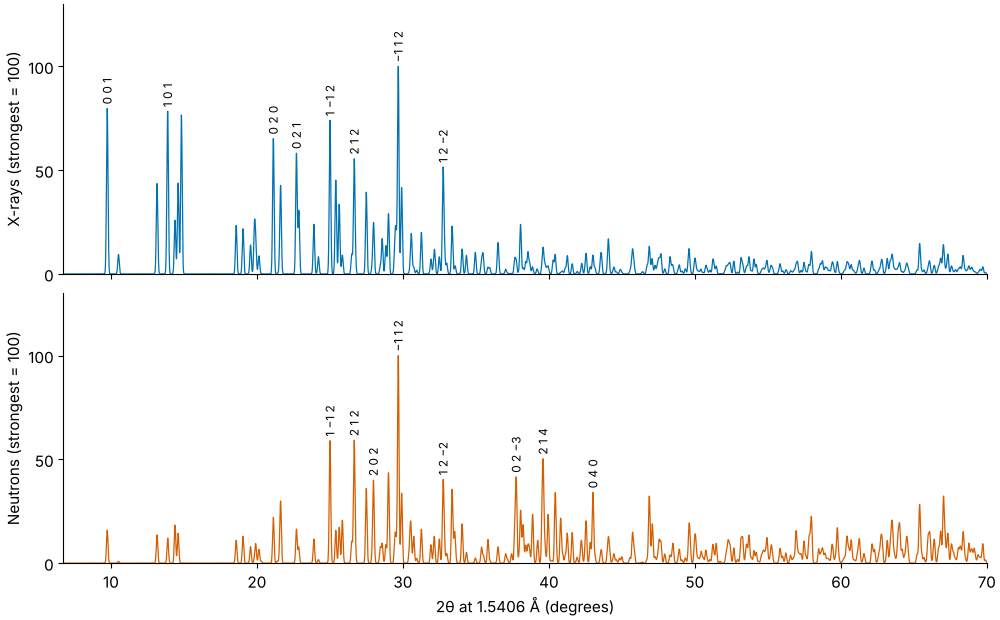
The calculated powder pattern of S3, for X-rays (top) and neutrons (bottom). Lines are given a full width of 0.12°, and some strong peaks are labelled, in the conventional cell of S3, by the reflection that adds the most at their top.

### Polymorph S3

DFT's static cell, in P1, has a = 7.383, b = 8.825 and c = 9.585 Å, with α = 80.8°, β = 71.0° and γ = 71.9°. The thermal strain comes from the learned potential's phonons in twelve strained cells. To first order it is the elastic compliance times Σ E·γ/V, where E is a mode's energy with its zero-point part, γ its Grüneisen tensor and V the volume. At 300 K that gives 0.26%, 0.46% and 0.27% along a, b and c. The cell then has a = 7.402, b = 8.865 and c = 9.611 Å, with α = 80.7°, β = 71.0° and γ = 71.8°, which is 1.0% larger in volume. The fractional coordinates are left as DFT's.

#### Thermal motion

An atom of mass m has U = Σ E·e·e*/(m·ω²), averaged over the mesh's wave vectors and summed over the branches, where E is a mode's energy with its zero-point part and e the atom's part of its eigenvector. These come from the learned potential's harmonic phonons, on a mesh of 8×6×6. A finite mesh misses a little of the longest waves' motion. At 300 K the distinct sites have the following, in Å², with B = 8π²U for the mean.

| Element and Wyckoff letter | x | y | z | Least U | Middle | Greatest | Mean U | B |
| --- | --- | --- | --- | --- | --- | --- | --- | --- |
| N a | 0.4197 | 0.5820 | 0.7859 | 0.0190 | 0.0511 | 0.1118 | 0.0607 | 4.79 |
| N a | 0.7661 | 0.2766 | 0.6682 | 0.0116 | 0.0226 | 0.1172 | 0.0505 | 3.99 |
| N a | 0.2427 | 0.7985 | 0.0217 | 0.0362 | 0.0506 | 0.0669 | 0.0512 | 4.04 |
| N a | 0.1583 | 0.9214 | 0.9989 | 0.0252 | 0.0580 | 0.0669 | 0.0500 | 3.95 |
| N a | 0.8166 | 0.3323 | 0.5573 | 0.0159 | 0.0235 | 0.0294 | 0.0229 | 1.81 |
| N a | 0.5709 | 0.5753 | 0.7851 | 0.0208 | 0.0692 | 0.1074 | 0.0658 | 5.19 |
| O a | 0.4095 | 0.8760 | 0.6390 | 0.0044 | 0.0095 | 0.0181 | 0.0107 | 0.84 |
| O a | 0.1117 | 0.3168 | 0.2981 | 0.0054 | 0.0071 | 0.0111 | 0.0079 | 0.62 |
| O a | 0.6463 | 0.5161 | 0.3646 | 0.0054 | 0.0086 | 0.0150 | 0.0097 | 0.76 |
| O a | 0.6882 | 0.5104 | 0.0975 | 0.0058 | 0.0070 | 0.0101 | 0.0076 | 0.60 |
| O a | 0.6521 | 0.0789 | 0.4824 | 0.0051 | 0.0119 | 0.0160 | 0.0110 | 0.87 |
| O a | 0.7260 | 0.9300 | 0.2609 | 0.0050 | 0.0075 | 0.0163 | 0.0096 | 0.76 |
| O a | 0.9092 | 0.3077 | 0.8904 | 0.0054 | 0.0077 | 0.0180 | 0.0104 | 0.82 |
| O a | 0.0917 | 0.4770 | 0.6892 | 0.0052 | 0.0107 | 0.0143 | 0.0101 | 0.79 |
| O a | 0.3712 | 0.0609 | 0.1289 | 0.0047 | 0.0059 | 0.0081 | 0.0062 | 0.49 |
| O a | 0.3517 | 0.5320 | 0.2787 | 0.0042 | 0.0082 | 0.0125 | 0.0083 | 0.66 |
| O a | 0.5600 | 0.0462 | 0.8024 | 0.0045 | 0.0053 | 0.0128 | 0.0075 | 0.60 |
| O a | 0.7065 | 0.2204 | 0.2275 | 0.0054 | 0.0079 | 0.0230 | 0.0121 | 0.95 |
| O a | 0.8124 | 0.8153 | 0.6827 | 0.0051 | 0.0058 | 0.0114 | 0.0074 | 0.59 |
| O a | 0.2388 | 0.0312 | 0.4586 | 0.0051 | 0.0119 | 0.0182 | 0.0117 | 0.92 |
| O a | 0.0147 | 0.5687 | 0.1604 | 0.0048 | 0.0075 | 0.0093 | 0.0072 | 0.57 |
| O a | 0.7946 | 0.7973 | 0.9790 | 0.0044 | 0.0059 | 0.0104 | 0.0069 | 0.55 |
| O a | 0.7078 | 0.0885 | 0.9807 | 0.0050 | 0.0056 | 0.0063 | 0.0056 | 0.45 |
| O a | 0.2542 | 0.2928 | 0.8729 | 0.0042 | 0.0126 | 0.0213 | 0.0127 | 1.00 |
| O a | 0.9895 | 0.0258 | 0.3006 | 0.0051 | 0.0173 | 0.0213 | 0.0146 | 1.15 |
| O a | 0.4522 | 0.3513 | 0.0361 | 0.0055 | 0.0056 | 0.0084 | 0.0065 | 0.51 |
| O a | 0.2088 | 0.7528 | 0.5486 | 0.0053 | 0.0082 | 0.0151 | 0.0095 | 0.75 |
| O a | 0.0413 | 0.9778 | 0.7213 | 0.0054 | 0.0076 | 0.0204 | 0.0111 | 0.88 |
| O a | 0.9327 | 0.6128 | 0.4577 | 0.0044 | 0.0135 | 0.0159 | 0.0113 | 0.89 |
| O a | 0.5009 | 0.7635 | 0.2236 | 0.0054 | 0.0099 | 0.0155 | 0.0103 | 0.81 |
| Al a | 0.1784 | 0.1067 | 0.2956 | 0.0045 | 0.0054 | 0.0063 | 0.0054 | 0.42 |
| Al a | 0.7080 | 0.2781 | 0.0404 | 0.0049 | 0.0053 | 0.0079 | 0.0060 | 0.48 |
| Al a | 0.8957 | 0.4936 | 0.3561 | 0.0047 | 0.0056 | 0.0088 | 0.0064 | 0.50 |
| Al a | 0.4438 | 0.1772 | 0.9526 | 0.0042 | 0.0048 | 0.0060 | 0.0050 | 0.39 |
| Al a | 0.0119 | 0.6602 | 0.5870 | 0.0043 | 0.0057 | 0.0061 | 0.0054 | 0.42 |
| Al a | 0.6152 | 0.9227 | 0.1261 | 0.0047 | 0.0050 | 0.0061 | 0.0053 | 0.42 |
| Al a | 0.8082 | 0.9434 | 0.8246 | 0.0045 | 0.0047 | 0.0063 | 0.0052 | 0.41 |
| Al a | 0.8981 | 0.5976 | 0.0224 | 0.0044 | 0.0051 | 0.0060 | 0.0052 | 0.41 |
| Al a | 0.2513 | 0.4472 | 0.1779 | 0.0045 | 0.0057 | 0.0076 | 0.0060 | 0.47 |
| Al a | 0.5981 | 0.9512 | 0.6430 | 0.0041 | 0.0053 | 0.0077 | 0.0057 | 0.45 |
| P a | 0.0609 | 0.4088 | 0.8504 | 0.0043 | 0.0052 | 0.0057 | 0.0051 | 0.40 |
| P a | 0.7674 | 0.0632 | 0.3182 | 0.0043 | 0.0048 | 0.0086 | 0.0059 | 0.47 |
| P a | 0.2220 | 0.9082 | 0.5910 | 0.0039 | 0.0051 | 0.0070 | 0.0053 | 0.42 |
| P a | 0.5394 | 0.5842 | 0.2468 | 0.0039 | 0.0056 | 0.0068 | 0.0054 | 0.43 |

| T (K) | Mean U of N | Mean U of O | Mean U of Al | Mean U of P |
| --- | --- | --- | --- | --- |
| 0 | 0.0093 | 0.0034 | 0.0020 | 0.0017 |
| 100 | 0.0187 | 0.0045 | 0.0027 | 0.0024 |
| 200 | 0.0341 | 0.0068 | 0.0040 | 0.0039 |
| 300 | 0.0502 | 0.0094 | 0.0055 | 0.0054 |
| 400 | 0.0664 | 0.0121 | 0.0071 | 0.0070 |
| 600 | 0.0991 | 0.0177 | 0.0104 | 0.0103 |
| 900 | 0.1483 | 0.0263 | 0.0154 | 0.0153 |

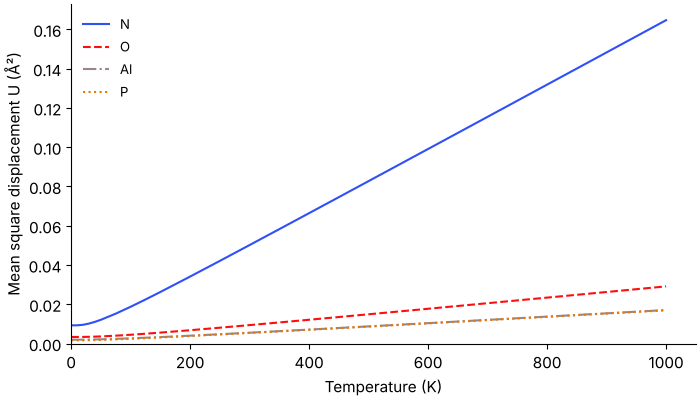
The harmonic mean square displacement along one direction in S3, averaged over directions and over each element's atoms. What remains at 0 K is zero-point motion.

#### The strongest X-ray line, worked through

For −1 1 2, d = 3.0072 Å, so 2θ = 29.68° and sin θ/λ = 0.1663 per Å. Each element's sum is over its atoms in the calculated cell of 44, and holds their phases and thermal factors.

| Element | f (electrons) | Sum, real part | Imaginary part |
| --- | --- | --- | --- |
| N | 5.11 | −1.653 | −3.920 |
| O | 6.20 | 1.075 | −7.491 |
| Al | 9.73 | −4.437 | −5.036 |
| P | 11.17 | 1.547 | −1.071 |

Adding f times each sum gives |F| = 130.4 electrons. The line's strength is |F|² times the number of equivalent reflections, 2, times the Lorentz and polarisation factor (1 + cos²2θ)/(sin²θ·cos θ) = 27.7. Neutrons have the same form without the factor 1 + cos²2θ.

#### Lines

From 2θ = 3.1° to 70°, 406 distinct reflections reach 1% of the strongest for X-rays or for neutrons. These are the 150 strongest. Reflections that overlap are listed apart.

| h k l | d (Å) | 2θ (°) | Equivalents | X-ray F (electrons) | X-ray strength (strongest = 100) | Neutron F (fm) | Neutron strength (strongest = 100) |
| --- | --- | --- | --- | --- | --- | --- | --- |
| 0 0 1 | 9.0673 | 9.75 | 2 | 37.0 | 79.9 | 14.0 | 16.0 |
| 0 1 0 | 8.4039 | 10.52 | 2 | 13.7 | 9.4 | 3.5 | 0.9 |
| 1 0 0 | 6.7224 | 13.16 | 2 | 37.1 | 43.6 | 17.5 | 13.6 |
| 0 1 1 | 6.3780 | 13.87 | 2 | 34.6 | 34.0 | 4.6 | 0.9 |
| 1 0 1 | 6.3683 | 13.89 | 2 | 40.3 | 46.2 | 16.8 | 11.3 |
| 1 1 0 | 6.1504 | 14.39 | 2 | 31.3 | 25.9 | 22.1 | 18.3 |
| 1 1 1 | 6.0606 | 14.60 | 2 | 41.3 | 43.8 | 19.9 | 14.4 |
| 0 1 −1 | 5.9695 | 14.83 | 2 | 55.5 | 76.7 | 1.4 | 0.1 |
| 1 0 −1 | 4.7714 | 18.58 | 2 | 38.6 | 23.4 | 22.0 | 11.0 |
| 1 −1 0 | 4.6554 | 19.05 | 2 | 38.3 | 21.8 | 24.5 | 13.0 |
| 0 0 2 | 4.5336 | 19.56 | 2 | 31.5 | 14.0 | 19.8 | 8.0 |
| 1 1 −1 | 4.4734 | 19.83 | 2 | 40.2 | 22.2 | 9.5 | 1.8 |
| 1 −1 1 | 4.4539 | 19.92 | 2 | 32.5 | 14.4 | 21.4 | 9.0 |
| 1 0 2 | 4.4060 | 20.14 | 2 | 25.6 | 8.7 | 18.5 | 6.6 |
| 0 2 0 | 4.2019 | 21.13 | 2 | 73.7 | 65.3 | 35.4 | 22.1 |
| 1 2 0 | 4.1148 | 21.58 | 2 | 25.8 | 7.7 | 19.8 | 6.6 |
| 0 1 2 | 4.1054 | 21.63 | 2 | 57.4 | 37.7 | 39.0 | 25.6 |
| 0 2 1 | 3.9127 | 22.71 | 2 | 74.9 | 58.1 | 32.6 | 16.3 |
| −1 1 1 | 3.8867 | 22.86 | 2 | 33.1 | 11.2 | 20.7 | 6.5 |
| 0 1 −2 | 3.8839 | 22.88 | 2 | 43.7 | 19.5 | 9.0 | 1.2 |
| 0 2 −1 | 3.7196 | 23.90 | 2 | 50.8 | 23.9 | 28.9 | 11.6 |
| 2 1 1 | 3.6730 | 24.21 | 2 | 30.3 | 8.3 | 11.3 | 1.7 |
| 1 −1 2 | 3.5577 | 25.01 | 2 | 93.6 | 74.1 | 68.1 | 59.1 |
| 2 0 1 | 3.5048 | 25.39 | 2 | 34.8 | 9.9 | 11.1 | 1.5 |
| 1 2 2 | 3.5031 | 25.40 | 2 | 66.0 | 35.6 | 34.0 | 14.3 |
| 2 1 0 | 3.4717 | 25.64 | 2 | 64.7 | 33.6 | 37.7 | 17.2 |
| 1 2 −1 | 3.4434 | 25.85 | 2 | 33.9 | 9.0 | 41.6 | 20.7 |
| 2 0 0 | 3.3612 | 26.50 | 2 | 35.4 | 9.4 | 30.1 | 10.3 |
| 2 1 2 | 3.3406 | 26.66 | 2 | 83.7 | 51.8 | 70.7 | 56.3 |
| 1 0 −2 | 3.3324 | 26.73 | 2 | 34.1 | 8.6 | 24.2 | 6.6 |
| 2 2 1 | 3.2417 | 27.49 | 2 | 75.5 | 39.5 | 58.3 | 36.1 |
| 0 2 2 | 3.1890 | 27.96 | 2 | 26.5 | 4.7 | 33.3 | 11.4 |
| 1 −2 0 | 3.1868 | 27.98 | 2 | 12.8 | 1.1 | 32.1 | 10.6 |
| 2 0 2 | 3.1841 | 28.00 | 2 | 55.1 | 20.2 | 44.7 | 20.5 |
| 1 1 3 | 3.1345 | 28.45 | 2 | 22.9 | 3.4 | 27.6 | 7.6 |
| 1 0 3 | 3.1205 | 28.58 | 2 | 51.5 | 16.9 | 30.8 | 9.3 |
| 1 −2 1 | 3.0937 | 28.84 | 2 | 46.6 | 13.6 | 30.2 | 8.9 |
| 2 2 0 | 3.0752 | 29.01 | 2 | 68.7 | 29.1 | 67.4 | 43.6 |
| 2 2 2 | 3.0303 | 29.45 | 2 | 47.9 | 13.7 | 34.9 | 11.4 |
| 0 0 3 | 3.0224 | 29.53 | 2 | 53.8 | 17.2 | 30.3 | 8.5 |
| −1 1 2 | 3.0072 | 29.68 | 2 | 130.4 | 100.0 | 104.4 | 100.0 |
| 0 2 −2 | 2.9847 | 29.91 | 2 | 84.9 | 41.7 | 61.1 | 33.7 |
| −1 2 1 | 2.9262 | 30.53 | 2 | 20.3 | 2.3 | 40.1 | 14.0 |
| 2 −1 1 | 2.9234 | 30.56 | 2 | 39.1 | 8.4 | 25.5 | 5.7 |
| 1 3 1 | 2.9196 | 30.60 | 2 | 45.0 | 11.2 | 10.8 | 1.0 |
| 0 1 3 | 2.9061 | 30.74 | 2 | 24.1 | 3.2 | 38.7 | 12.9 |
| 2 −1 0 | 2.8586 | 31.27 | 2 | 61.7 | 20.0 | 44.3 | 16.3 |
| 0 3 0 | 2.8013 | 31.92 | 2 | 37.8 | 7.2 | 33.3 | 8.9 |
| 1 2 3 | 2.7822 | 32.15 | 2 | 22.2 | 2.5 | 35.2 | 9.8 |
| 2 1 3 | 2.7798 | 32.18 | 2 | 41.1 | 8.4 | 18.2 | 2.6 |
| 1 −1 3 | 2.7532 | 32.49 | 2 | 41.4 | 8.3 | 38.7 | 11.6 |
| 1 2 −2 | 2.7324 | 32.75 | 2 | 96.7 | 44.5 | 65.8 | 33.1 |
| 0 3 1 | 2.7280 | 32.80 | 2 | 46.6 | 10.3 | 37.7 | 10.8 |
| 1 −2 2 | 2.7235 | 32.86 | 2 | 37.2 | 6.5 | 22.2 | 3.7 |
| 1 3 2 | 2.6827 | 33.37 | 2 | 71.1 | 23.1 | 69.4 | 35.5 |
| 2 0 3 | 2.6709 | 33.52 | 2 | 10.6 | 0.5 | 37.6 | 10.4 |
| 2 2 −1 | 2.6664 | 33.58 | 2 | 28.4 | 3.6 | 32.2 | 7.5 |
| 2 3 1 | 2.6306 | 34.05 | 2 | 50.7 | 11.3 | 50.6 | 18.2 |
| 2 2 3 | 2.6085 | 34.35 | 2 | 39.6 | 6.7 | 22.3 | 3.5 |
| −2 1 1 | 2.5644 | 34.96 | 2 | 50.3 | 10.4 | 19.2 | 2.5 |
| 0 2 3 | 2.5346 | 35.39 | 2 | 39.2 | 6.2 | 33.8 | 7.6 |
| 2 3 2 | 2.5277 | 35.49 | 2 | 45.5 | 8.3 | 9.5 | 0.6 |
| −1 2 2 | 2.5045 | 35.83 | 2 | 28.4 | 3.1 | 42.0 | 11.4 |
| 3 1 1 | 2.4597 | 36.50 | 2 | 49.5 | 9.2 | 28.0 | 4.9 |
| 0 3 2 | 2.4570 | 36.54 | 2 | 44.0 | 7.3 | 24.0 | 3.6 |
| 1 1 4 | 2.3867 | 37.66 | 2 | 41.8 | 6.1 | 34.1 | 6.9 |
| 2 0 −2 | 2.3857 | 37.68 | 2 | 16.1 | 0.9 | 38.8 | 8.9 |
| 3 2 1 | 2.3805 | 37.76 | 2 | 30.1 | 3.2 | 32.4 | 6.2 |
| 0 2 −3 | 2.3800 | 37.77 | 2 | 28.8 | 2.9 | 74.6 | 32.7 |
| 1 −3 0 | 2.3628 | 38.05 | 2 | 62.0 | 13.2 | 39.4 | 9.0 |
| −1 1 3 | 2.3617 | 38.07 | 2 | 41.4 | 5.9 | 46.4 | 12.5 |
| 3 2 2 | 2.3533 | 38.21 | 2 | 13.9 | 0.7 | 43.2 | 10.7 |
| 2 −2 1 | 2.3509 | 38.25 | 2 | 26.6 | 2.4 | 39.8 | 9.1 |
| 3 0 1 | 2.3413 | 38.42 | 2 | 41.8 | 5.9 | 38.8 | 8.6 |
| 3 1 0 | 2.3328 | 38.56 | 2 | 55.7 | 10.3 | 36.8 | 7.7 |
| 0 3 −2 | 2.3154 | 38.86 | 2 | 24.5 | 2.0 | 41.7 | 9.7 |
| 1 −3 1 | 2.3133 | 38.90 | 2 | 22.7 | 1.7 | 52.6 | 15.4 |
| 3 0 2 | 2.2941 | 39.24 | 2 | 14.8 | 0.7 | 43.2 | 10.2 |
| 2 3 3 | 2.2772 | 39.54 | 2 | 38.1 | 4.6 | 66.2 | 23.7 |
| 2 3 −1 | 2.2734 | 39.61 | 2 | 38.2 | 4.6 | 43.1 | 10.0 |
| 2 1 4 | 2.2730 | 39.62 | 2 | 44.6 | 6.2 | 74.0 | 29.5 |
| 0 0 4 | 2.2668 | 39.73 | 2 | 37.2 | 4.3 | 37.7 | 7.6 |
| 3 2 0 | 2.2549 | 39.95 | 2 | 34.2 | 3.6 | 66.3 | 23.4 |
| 2 2 −2 | 2.2367 | 40.29 | 2 | 46.2 | 6.4 | 7.0 | 0.3 |
| 1 2 4 | 2.2293 | 40.43 | 2 | 49.9 | 7.5 | 72.6 | 27.4 |
| 0 1 4 | 2.2260 | 40.49 | 2 | 3.7 | 0.0 | 34.6 | 6.2 |
| 1 4 1 | 2.2095 | 40.81 | 2 | 16.3 | 0.8 | 64.9 | 21.5 |
| 1 4 0 | 2.1860 | 41.27 | 2 | 32.4 | 3.0 | 34.0 | 5.8 |
| −2 2 1 | 2.1692 | 41.60 | 2 | 41.8 | 4.9 | 54.6 | 14.7 |
| 3 3 2 | 2.1401 | 42.19 | 2 | 14.9 | 0.6 | 36.4 | 6.4 |
| 1 −3 2 | 2.1371 | 42.25 | 2 | 42.0 | 4.8 | 37.8 | 6.9 |
| 3 0 3 | 2.1228 | 42.55 | 2 | 57.1 | 8.7 | 61.5 | 18.0 |
| 1 4 2 | 2.1094 | 42.84 | 2 | 36.6 | 3.5 | 46.0 | 9.9 |
| 0 4 0 | 2.1010 | 43.02 | 2 | 32.0 | 2.7 | 75.7 | 26.7 |
| 3 1 −1 | 2.1009 | 43.02 | 2 | 38.1 | 3.8 | 38.6 | 7.0 |
| 2 4 2 | 2.0742 | 43.60 | 2 | 55.9 | 7.9 | 33.9 | 5.2 |
| 3 −1 2 | 2.0532 | 44.07 | 2 | 47.8 | 5.6 | 30.1 | 4.0 |
| 0 2 4 | 2.0527 | 44.08 | 2 | 63.3 | 9.9 | 34.2 | 5.2 |
| 2 3 −2 | 1.9824 | 45.73 | 2 | 67.1 | 10.2 | 58.1 | 14.1 |
| 1 1 −4 | 1.9369 | 46.87 | 2 | 70.2 | 10.6 | 78.1 | 24.5 |
| 2 4 3 | 1.9352 | 46.91 | 2 | 41.3 | 3.7 | 51.3 | 10.5 |
| 1 4 3 | 1.9282 | 47.09 | 2 | 43.4 | 4.0 | 65.6 | 17.1 |
| 1 3 −3 | 1.9103 | 47.56 | 2 | 50.6 | 5.3 | 45.1 | 8.0 |
| 1 −3 3 | 1.9057 | 47.68 | 2 | 59.7 | 7.4 | 44.6 | 7.8 |
| 0 4 −2 | 1.8598 | 48.94 | 2 | 46.2 | 4.2 | 41.9 | 6.6 |
| 4 2 2 | 1.8365 | 49.60 | 2 | 59.8 | 6.7 | 50.1 | 9.1 |
| 4 1 2 | 1.8352 | 49.64 | 2 | 40.9 | 3.2 | 48.8 | 8.7 |
| 4 1 1 | 1.8236 | 49.97 | 2 | 45.1 | 3.8 | 42.6 | 6.5 |
| 3 −2 1 | 1.8207 | 50.06 | 2 | 34.0 | 2.1 | 45.5 | 7.4 |
| 3 −2 0 | 1.7820 | 51.22 | 2 | 39.4 | 2.7 | 47.2 | 7.7 |
| −1 2 4 | 1.7742 | 51.47 | 2 | 46.4 | 3.7 | 51.8 | 9.2 |
| 0 1 −5 | 1.7489 | 52.26 | 2 | 32.1 | 1.7 | 42.2 | 5.9 |
| 4 3 1 | 1.7364 | 52.67 | 2 | 48.6 | 3.9 | 40.9 | 5.5 |
| 2 4 −2 | 1.7217 | 53.15 | 2 | 41.0 | 2.7 | 47.5 | 7.3 |
| 2 5 0 | 1.7050 | 53.72 | 2 | 70.0 | 7.7 | 62.7 | 12.6 |
| 4 0 3 | 1.6954 | 54.05 | 2 | 64.6 | 6.5 | 37.2 | 4.4 |
| 3 4 4 | 1.6698 | 54.94 | 2 | 52.5 | 4.1 | 50.3 | 7.8 |
| 4 1 4 | 1.6613 | 55.25 | 2 | 35.9 | 1.9 | 46.1 | 6.5 |
| 2 5 3 | 1.6450 | 55.84 | 2 | 56.2 | 4.5 | 47.7 | 6.8 |
| 4 −1 1 | 1.6159 | 56.94 | 2 | 34.8 | 1.7 | 51.2 | 7.6 |
| 2 −4 0 | 1.5934 | 57.82 | 2 | 39.9 | 2.1 | 51.3 | 7.5 |
| 4 4 3 | 1.5892 | 57.99 | 2 | 75.5 | 7.5 | 77.2 | 16.9 |
| 2 −3 4 | 1.5552 | 59.38 | 2 | 52.1 | 3.4 | 49.3 | 6.7 |
| −2 4 1 | 1.5461 | 59.77 | 2 | 49.6 | 3.0 | 53.5 | 7.7 |
| 2 5 4 | 1.5308 | 60.42 | 2 | 49.4 | 2.9 | 61.2 | 10.0 |
| 1 4 5 | 1.5243 | 60.71 | 2 | 60.8 | 4.4 | 64.0 | 10.8 |
| −3 3 1 | 1.4889 | 62.31 | 2 | 41.2 | 1.9 | 49.6 | 6.3 |
| 5 2 2 | 1.4798 | 62.74 | 2 | 31.7 | 1.1 | 47.0 | 5.6 |
| 4 1 −2 | 1.4776 | 62.84 | 2 | 48.6 | 2.6 | 47.3 | 5.6 |
| 0 1 −6 | 1.4705 | 63.18 | 2 | 74.0 | 6.0 | 54.7 | 7.5 |
| 5 2 3 | 1.4651 | 63.44 | 2 | 43.3 | 2.0 | 55.9 | 7.7 |
| −2 4 2 | 1.4631 | 63.54 | 2 | 74.1 | 5.9 | 68.7 | 11.7 |
| 1 −4 4 | 1.4556 | 63.90 | 2 | 23.3 | 0.6 | 48.9 | 5.9 |
| 0 2 6 | 1.4530 | 64.03 | 2 | 69.2 | 5.1 | 81.7 | 16.3 |
| 4 5 1 | 1.4495 | 64.20 | 2 | 28.3 | 0.8 | 47.7 | 5.5 |
| 4 0 −2 | 1.4437 | 64.49 | 2 | 52.1 | 2.8 | 54.9 | 7.3 |
| 3 −2 5 | 1.4258 | 65.40 | 2 | 101.6 | 10.5 | 85.9 | 17.5 |
| 4 4 5 | 1.4148 | 65.97 | 2 | 32.7 | 1.1 | 59.2 | 8.2 |
| 3 1 −4 | 1.4129 | 66.08 | 2 | 61.5 | 3.8 | 54.1 | 6.8 |
| 3 6 2 | 1.4121 | 66.12 | 2 | 40.7 | 1.6 | 56.3 | 7.4 |
| 5 0 2 | 1.4065 | 66.42 | 2 | 55.4 | 3.0 | 57.1 | 7.6 |
| 4 5 0 | 1.3989 | 66.82 | 2 | 55.9 | 3.0 | 50.4 | 5.8 |
| 0 5 4 | 1.3951 | 67.03 | 2 | 56.5 | 3.1 | 76.7 | 13.5 |
| 5 3 4 | 1.3949 | 67.04 | 2 | 93.1 | 8.3 | 83.5 | 16.0 |
| 0 2 −6 | 1.3929 | 67.15 | 2 | 17.5 | 0.3 | 55.0 | 6.9 |
| 5 1 0 | 1.3893 | 67.35 | 2 | 65.3 | 4.1 | 55.6 | 7.0 |
| 2 −2 6 | 1.3766 | 68.05 | 2 | 45.4 | 1.9 | 52.1 | 6.1 |
| 1 1 −6 | 1.3703 | 68.41 | 2 | 53.8 | 2.7 | 56.1 | 7.0 |
| 2 2 7 | 1.3577 | 69.13 | 2 | 32.3 | 0.9 | 52.6 | 6.1 |
| 1 0 7 | 1.3476 | 69.73 | 2 | 62.2 | 3.4 | 64.5 | 9.0 |

### Limits

As a test, six supercells were drawn from the harmonic phonons' own distribution of displacements, with zero-point motion. This is the rms force that the harmonic constants miss in them, as a share of the whole, at the first of 100, 300 and 600 K where it passes 40%. The test's supercell is smaller than the phonons', and has harmonic constants of its own. A large share need not shift an element's mean frequency much.

| T (K) | All atoms of S3 | N | O | Al | P |
| --- | --- | --- | --- | --- | --- |
| 100 | 51% | 69% | 16% | 18% | 16% |

Texture, absorption, anomalous scattering and diffuse scattering are left out. In S3 51% of the rms force at 100 K isn't harmonic, so its values at that temperature and above are rough. No separate long-range electric term is added to the phonons, so the splitting of longitudinal from transverse optical modes is missing at Γ and rough near it.

## Local structure and the atoms' vibrations of polymorph S3

The phonons here are calculated in the learned interatomic potential that was used for the structure search.

Total scattering and X-ray absorption fine structure see distances between atoms, blurred by vibration. Neighbours tend to move together, so the blur is less than their separate motions would give. For two atoms joined by the unit vector d, the mean square relative displacement is σ² = d·U₁·d + d·U₂·d − 2⟨(d·u₁)(d·u₂)⟩, where U is an atom's own mean square displacement and the last term is summed over all the phonons with their phases.

### Polymorph S3

The phonons are the learned potential's, from a supercell of 3168 atoms and a mesh of 8×6×6 wave vectors. Distances are those of its static structure, with no thermal expansion.

#### Near contacts

Each row is a set of contacts that symmetry makes equal, in the first shell of its two elements. Two elements are listed if their shortest distance is within 1.25 times the larger of their nearest-neighbour distances. A shell ends at the widest gap in their distances that begins within 1.35 times the shortest. σ² is in Å². The last column is the share of the two atoms' separate motion at 300 K that their moving together removes.

| Pair | Length (Å) | In the primitive cell | σ² at 20 K | σ² at 100 K | σ² at 200 K | σ² at 300 K | σ² at 450 K | σ² at 600 K | Correlation |
| --- | --- | --- | --- | --- | --- | --- | --- | --- | --- |
| N–N | 1.093 | 1 | 0.0010 | 0.0010 | 0.0010 | 0.0010 | 0.0010 | 0.0010 | 98% |
| N–N | 1.097 | 1 | 0.0010 | 0.0010 | 0.0010 | 0.0010 | 0.0010 | 0.0010 | 99% |
| N–N | 1.097 | 1 | 0.0010 | 0.0010 | 0.0010 | 0.0010 | 0.0010 | 0.0010 | 99% |
| Al–O | 1.667 | 1 | 0.0018 | 0.0018 | 0.0018 | 0.0019 | 0.0021 | 0.0024 | 82% |
| Al–O | 1.681 | 1 | 0.0018 | 0.0018 | 0.0018 | 0.0019 | 0.0021 | 0.0024 | 78% |
| Al–O | 1.727 | 1 | 0.0020 | 0.0020 | 0.0021 | 0.0022 | 0.0026 | 0.0030 | 78% |
| Al–O | 1.730 | 1 | 0.0020 | 0.0020 | 0.0021 | 0.0022 | 0.0025 | 0.0029 | 75% |
| Al–O | 1.732 | 1 | 0.0020 | 0.0021 | 0.0021 | 0.0023 | 0.0026 | 0.0031 | 79% |
| Al–O | 1.734 | 1 | 0.0021 | 0.0021 | 0.0022 | 0.0023 | 0.0027 | 0.0032 | 79% |
| Al–O | 1.738 | 1 | 0.0021 | 0.0021 | 0.0022 | 0.0023 | 0.0027 | 0.0031 | 81% |
| Al–O | 1.744 | 1 | 0.0022 | 0.0022 | 0.0023 | 0.0024 | 0.0029 | 0.0034 | 78% |
| Al–O | 1.746 | 1 | 0.0022 | 0.0022 | 0.0022 | 0.0024 | 0.0027 | 0.0032 | 76% |
| Al–O | 1.754 | 1 | 0.0022 | 0.0022 | 0.0023 | 0.0025 | 0.0029 | 0.0034 | 77% |
| Al–O | 1.755 | 1 | 0.0022 | 0.0022 | 0.0023 | 0.0025 | 0.0029 | 0.0034 | 76% |
| Al–O | 1.761 | 1 | 0.0023 | 0.0023 | 0.0023 | 0.0025 | 0.0030 | 0.0035 | 78% |
| Al–O | 1.761 | 1 | 0.0022 | 0.0022 | 0.0023 | 0.0025 | 0.0029 | 0.0034 | 74% |
| Al–O | 1.764 | 1 | 0.0023 | 0.0023 | 0.0023 | 0.0025 | 0.0029 | 0.0034 | 75% |
| Al–O | 1.765 | 1 | 0.0022 | 0.0023 | 0.0023 | 0.0025 | 0.0029 | 0.0034 | 78% |
| Al–O | 1.767 | 1 | 0.0023 | 0.0023 | 0.0024 | 0.0026 | 0.0031 | 0.0036 | 80% |
| Al–O | 1.770 | 1 | 0.0022 | 0.0022 | 0.0023 | 0.0026 | 0.0031 | 0.0037 | 71% |
| Al–O | 1.771 | 1 | 0.0023 | 0.0023 | 0.0024 | 0.0026 | 0.0031 | 0.0037 | 75% |
| Al–O | 1.774 | 1 | 0.0023 | 0.0023 | 0.0024 | 0.0026 | 0.0030 | 0.0036 | 76% |
| Al–O | 1.775 | 1 | 0.0024 | 0.0024 | 0.0025 | 0.0026 | 0.0031 | 0.0037 | 78% |
| Al–O | 1.778 | 1 | 0.0023 | 0.0024 | 0.0025 | 0.0027 | 0.0032 | 0.0038 | 76% |
| Al–O | 1.786 | 1 | 0.0024 | 0.0024 | 0.0025 | 0.0028 | 0.0034 | 0.0040 | 76% |
| Al–O | 1.788 | 1 | 0.0024 | 0.0025 | 0.0026 | 0.0028 | 0.0033 | 0.0040 | 74% |
| Al–O | 1.791 | 1 | 0.0024 | 0.0024 | 0.0025 | 0.0027 | 0.0033 | 0.0039 | 75% |
| Al–O | 1.796 | 1 | 0.0024 | 0.0024 | 0.0025 | 0.0028 | 0.0033 | 0.0039 | 72% |
| Al–O | 1.801 | 1 | 0.0026 | 0.0026 | 0.0027 | 0.0030 | 0.0035 | 0.0043 | 77% |
| Al–O | 1.801 | 1 | 0.0025 | 0.0025 | 0.0026 | 0.0029 | 0.0034 | 0.0041 | 74% |
| Al–O | 1.806 | 1 | 0.0024 | 0.0024 | 0.0026 | 0.0029 | 0.0034 | 0.0041 | 69% |
| Al–O | 1.819 | 1 | 0.0027 | 0.0028 | 0.0030 | 0.0033 | 0.0041 | 0.0050 | 73% |
| Al–O | 1.828 | 1 | 0.0027 | 0.0027 | 0.0029 | 0.0033 | 0.0041 | 0.0050 | 72% |
| Al–O | 1.830 | 1 | 0.0027 | 0.0027 | 0.0029 | 0.0032 | 0.0039 | 0.0047 | 70% |
| Al–O | 1.831 | 1 | 0.0027 | 0.0028 | 0.0029 | 0.0032 | 0.0039 | 0.0048 | 69% |
| Al–O | 1.834 | 1 | 0.0027 | 0.0028 | 0.0029 | 0.0033 | 0.0040 | 0.0048 | 67% |
| Al–O | 1.843 | 1 | 0.0030 | 0.0031 | 0.0034 | 0.0040 | 0.0050 | 0.0063 | 68% |
| Al–O | 1.846 | 1 | 0.0028 | 0.0028 | 0.0030 | 0.0034 | 0.0042 | 0.0051 | 68% |
| Al–O | 1.853 | 1 | 0.0028 | 0.0029 | 0.0031 | 0.0036 | 0.0044 | 0.0054 | 70% |
| Al–O | 1.873 | 1 | 0.0029 | 0.0030 | 0.0032 | 0.0036 | 0.0045 | 0.0056 | 66% |
| Al–O | 1.889 | 1 | 0.0032 | 0.0032 | 0.0035 | 0.0041 | 0.0052 | 0.0064 | 63% |
| Al–O | 1.892 | 1 | 0.0034 | 0.0034 | 0.0038 | 0.0044 | 0.0056 | 0.0070 | 70% |
| Al–O | 1.933 | 1 | 0.0034 | 0.0035 | 0.0040 | 0.0048 | 0.0062 | 0.0078 | 56% |
| Al–O | 1.946 | 1 | 0.0037 | 0.0038 | 0.0044 | 0.0053 | 0.0070 | 0.0088 | 49% |
| Al–O | 1.972 | 1 | 0.0040 | 0.0042 | 0.0050 | 0.0062 | 0.0083 | 0.0106 | 47% |
| Al–O | 2.214 | 1 | 0.0060 | 0.0074 | 0.0108 | 0.0149 | 0.0214 | 0.0280 | −1% |
| P–O | 1.507 | 1 | 0.0014 | 0.0014 | 0.0014 | 0.0014 | 0.0015 | 0.0016 | 89% |
| P–O | 1.513 | 1 | 0.0014 | 0.0014 | 0.0014 | 0.0014 | 0.0015 | 0.0017 | 83% |
| P–O | 1.518 | 1 | 0.0014 | 0.0014 | 0.0014 | 0.0015 | 0.0016 | 0.0017 | 87% |
| P–O | 1.520 | 1 | 0.0014 | 0.0014 | 0.0014 | 0.0015 | 0.0016 | 0.0017 | 89% |
| P–O | 1.525 | 1 | 0.0015 | 0.0015 | 0.0015 | 0.0015 | 0.0016 | 0.0018 | 88% |
| P–O | 1.526 | 1 | 0.0014 | 0.0014 | 0.0015 | 0.0015 | 0.0016 | 0.0017 | 83% |
| P–O | 1.526 | 1 | 0.0014 | 0.0015 | 0.0015 | 0.0015 | 0.0016 | 0.0018 | 86% |
| P–O | 1.526 | 1 | 0.0015 | 0.0015 | 0.0015 | 0.0015 | 0.0016 | 0.0018 | 87% |
| P–O | 1.527 | 1 | 0.0015 | 0.0015 | 0.0015 | 0.0015 | 0.0016 | 0.0018 | 87% |
| P–O | 1.531 | 1 | 0.0015 | 0.0015 | 0.0015 | 0.0015 | 0.0016 | 0.0018 | 83% |
| P–O | 1.532 | 1 | 0.0015 | 0.0015 | 0.0015 | 0.0015 | 0.0016 | 0.0018 | 86% |
| P–O | 1.533 | 1 | 0.0015 | 0.0015 | 0.0015 | 0.0015 | 0.0016 | 0.0018 | 87% |
| P–O | 1.534 | 1 | 0.0015 | 0.0015 | 0.0015 | 0.0015 | 0.0017 | 0.0018 | 87% |
| P–O | 1.554 | 1 | 0.0016 | 0.0016 | 0.0016 | 0.0016 | 0.0018 | 0.0020 | 86% |
| P–O | 1.572 | 1 | 0.0017 | 0.0017 | 0.0017 | 0.0018 | 0.0020 | 0.0023 | 84% |

Where a shell is narrow, a measurement sees its thermal σ² and the static variance of its lengths added together. By kind, and split at any gap of over 0.2 Å, these are:

| Pair | Contacts in the primitive cell | Mean length (Å) | Static variance (Å²) | Thermal σ² at 20 K (Å²) | At 300 K | Range of lengths (Å) | Range of σ² at 300 K |
| --- | --- | --- | --- | --- | --- | --- | --- |
| N–N | 3 | 1.096 | 0.0000 | 0.0010 | 0.0010 | 1.093 to 1.097 | 0.0010 to 0.0010 |
| Al–O from 1.67 Å | 42 | 1.796 | 0.0042 | 0.0025 | 0.0030 | 1.667 to 1.972 | 0.0019 to 0.0062 |
| Al–O from 2.21 Å | 1 | 2.214 | 0.0000 | 0.0060 | 0.0149 | 2.214 to 2.214 | 0.0149 to 0.0149 |
| P–O | 15 | 1.530 | 0.0002 | 0.0015 | 0.0015 | 1.507 to 1.572 | 0.0014 to 0.0018 |

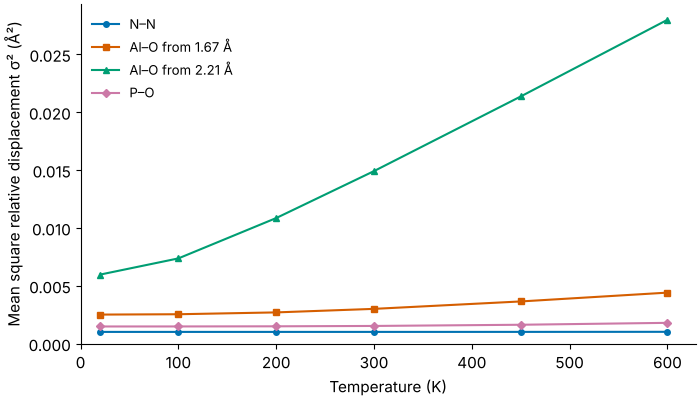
The mean σ² of each kind of near contact in S3. A stiff bond has a small value that rises slowly.

#### Pair distribution

Every pair within 13.5 Å adds a Gaussian of variance σ² at its distance. With ρᵢⱼ(r) the pairs of two elements per Å and per atom, each counted from both of its atoms, ρ the atoms per Å³ and w an element's weight, G(r) = Σ wᵢ·wⱼ·ρᵢⱼ(r)/(⟨w⟩²·r) − 4πr·ρ. Here ρ = 1/12.759. For X-rays w is taken as the atomic number, and for neutrons it is the natural element's scattering length in pymatgen's table. At 300 K, in 1/Å²:

| r (Å) | X-rays | neutrons |
| --- | --- | --- |
| 1.20 | −1.18 | −1.16 |
| 1.30 | −1.28 | −1.28 |
| 1.40 | −1.34 | −1.35 |
| 1.50 | 3.03 | 1.73 |
| 1.60 | −0.15 | −0.59 |
| 1.70 | 1.75 | 0.21 |
| 1.80 | 4.08 | 1.45 |
| 1.90 | 0.06 | −0.81 |
| 2.00 | −1.50 | −1.71 |
| 2.10 | −1.94 | −1.99 |
| 2.20 | −1.99 | −2.06 |
| 2.30 | −1.77 | −1.99 |
| 2.40 | −1.28 | −0.79 |
| 2.50 | −0.21 | 0.86 |
| 2.60 | −1.08 | −0.46 |
| 2.70 | −0.91 | −0.13 |
| 2.80 | −0.17 | 0.66 |
| 2.90 | −0.28 | 0.90 |
| 3.00 | 0.41 | 0.86 |
| 3.10 | 1.59 | 0.74 |
| 3.20 | 0.97 | 0.45 |
| 3.30 | 0.94 | 0.48 |
| 3.40 | −0.04 | 0.13 |
| 3.50 | −0.40 | −0.09 |
| 3.60 | −0.42 | −0.11 |
| 3.70 | −0.50 | −0.13 |
| 3.80 | −0.42 | −0.12 |
| 3.90 | −0.23 | −0.16 |
| 4.00 | 0.18 | 0.03 |
| 4.10 | 1.00 | 0.49 |
| 4.20 | 1.47 | 0.66 |
| 4.30 | 0.85 | 0.20 |
| 4.40 | 0.28 | −0.08 |
| 4.50 | 0.30 | 0.09 |
| 4.60 | 0.21 | 0.19 |
| 4.70 | −0.14 | 0.23 |
| 4.80 | −0.45 | 0.10 |
| 4.90 | −0.36 | −0.01 |
| 5.00 | −0.29 | 0.06 |
| 5.10 | −0.53 | 0.13 |
| 5.20 | −0.49 | 0.11 |
| 5.30 | −0.35 | −0.03 |
| 5.40 | −0.52 | −0.30 |
| 5.50 | −0.64 | −0.56 |
| 5.60 | −0.37 | −0.53 |
| 5.70 | −0.12 | −0.40 |
| 5.80 | −0.15 | −0.43 |
| 5.90 | 0.02 | −0.48 |
| 6.00 | 0.10 | −0.43 |
| 6.10 | 0.16 | −0.27 |
| 6.20 | 0.15 | −0.14 |
| 6.30 | 0.08 | −0.01 |
| 6.40 | 0.11 | 0.11 |
| 6.50 | 0.09 | 0.16 |
| 6.60 | 0.10 | 0.10 |
| 6.70 | 0.05 | −0.06 |
| 6.80 | −0.08 | −0.15 |
| 6.90 | −0.42 | −0.15 |
| 7.00 | −0.59 | 0.03 |
| 7.10 | −0.22 | 0.41 |
| 7.20 | 0.47 | 0.82 |
| 7.30 | 1.32 | 1.28 |
| 7.40 | 1.51 | 1.44 |
| 7.50 | 0.62 | 0.94 |
| 7.60 | −0.25 | 0.30 |
| 7.70 | −0.56 | −0.12 |
| 7.80 | −0.54 | −0.36 |
| 7.90 | −0.58 | −0.53 |
| 8.00 | −0.43 | −0.66 |

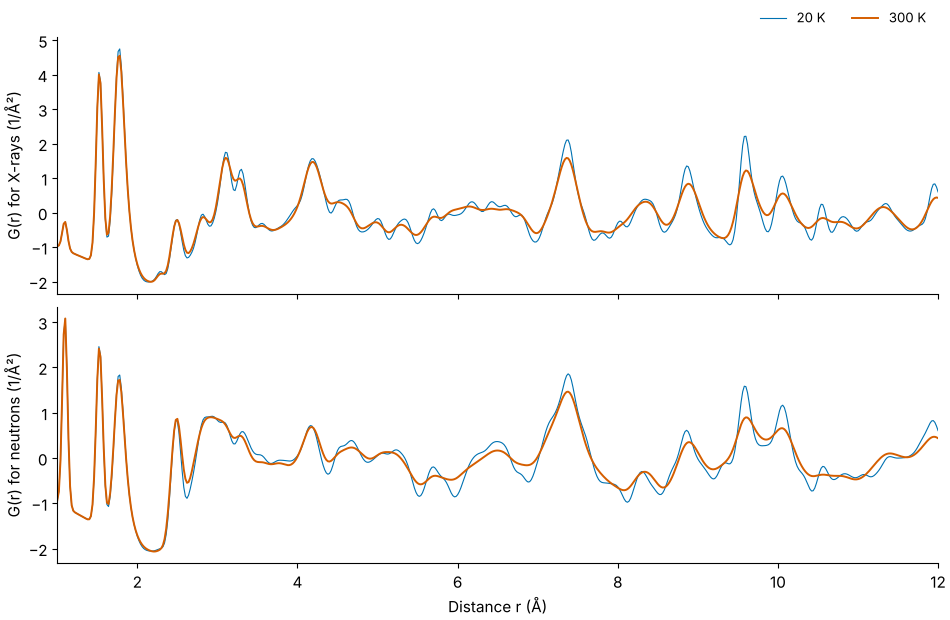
The reduced pair distribution function of S3 at 20 and 300 K, weighted for X-rays and for neutrons. The peaks' widths come from harmonic vibration alone, with no instrument's blur.

#### Kinetic energies and isotopes

An atom's kinetic energy K is half of its share of every mode's energy, and its mean force constant is its mass times its mean square angular frequency. K exceeds the classical 3kT/2 by an amount that, when hot, goes as the force constant over the mass, so among one element's sites the stiffest draws the heavy isotopes most. Modes too soft to count elsewhere are given their classical energy here. For a nominal isotope one unit heavier than the element's mean mass m, whether or not it has one, ln β = (K/kT − 3/2)/(m + 1), to first order in the mass. For the first site below at 300 K that is (70.531/25.852 − 1.5)/(14.01 + 1) = 81.85×10⁻³. Between two phases at equilibrium the difference of their 1000 ln β is the vibrational part of the fractionation, per thousand. In the heaviest elements the nucleus's size matters more.

| Element | Atoms | Nearest neighbour (Å) | K at 20 K (meV) | K at 300 K | K at 600 K | Force constant (N/m) | 1000 ln β at 300 K | At 600 K |
| --- | --- | --- | --- | --- | --- | --- | --- | --- |
| N | 1 | 1.097 | 47.464 | 70.531 | 102.403 | 792 | 81.85 | 32.02 |
| N | 1 | 1.093 | 49.949 | 71.532 | 103.129 | 819 | 84.43 | 32.96 |
| N | 1 | 1.097 | 46.497 | 70.163 | 102.166 | 785 | 80.90 | 31.72 |
| N | 1 | 1.097 | 45.824 | 69.980 | 102.067 | 782 | 80.43 | 31.59 |
| N | 1 | 1.093 | 52.644 | 72.481 | 103.729 | 836 | 86.87 | 33.73 |
| N | 1 | 1.097 | 47.157 | 70.432 | 102.329 | 790 | 81.59 | 31.93 |
| O | 1 | 1.526 | 51.594 | 64.243 | 92.974 | 428 | 57.95 | 17.54 |
| O | 1 | 1.765 | 48.277 | 59.737 | 89.410 | 316 | 47.69 | 13.49 |
| O | 1 | 1.525 | 51.945 | 64.036 | 92.630 | 415 | 57.47 | 17.15 |
| O | 1 | 1.572 | 51.832 | 62.783 | 91.407 | 374 | 54.62 | 15.76 |
| O | 1 | 1.527 | 50.465 | 63.256 | 92.221 | 405 | 55.70 | 16.68 |
| O | 1 | 1.518 | 51.901 | 64.429 | 93.022 | 429 | 58.37 | 17.60 |
| O | 1 | 1.554 | 48.890 | 61.980 | 91.354 | 379 | 52.80 | 15.70 |
| O | 1 | 1.532 | 47.390 | 61.275 | 91.060 | 373 | 51.19 | 15.36 |
| O | 1 | 1.764 | 49.229 | 59.775 | 89.328 | 313 | 47.78 | 13.39 |
| O | 1 | 1.513 | 52.304 | 64.432 | 93.050 | 430 | 58.38 | 17.63 |
| O | 1 | 1.761 | 49.492 | 60.853 | 90.154 | 338 | 50.23 | 14.33 |
| O | 1 | 1.533 | 50.657 | 63.329 | 92.179 | 402 | 55.87 | 16.64 |
| O | 1 | 1.774 | 48.834 | 60.002 | 89.566 | 321 | 48.30 | 13.66 |
| O | 1 | 1.526 | 50.121 | 63.662 | 92.684 | 421 | 56.62 | 17.21 |
| O | 1 | 1.746 | 48.354 | 59.555 | 89.294 | 313 | 47.28 | 13.36 |
| O | 1 | 1.730 | 49.907 | 61.022 | 90.269 | 341 | 50.62 | 14.46 |
| O | 1 | 1.843 | 48.994 | 58.914 | 88.680 | 294 | 45.82 | 12.66 |
| O | 1 | 1.531 | 46.268 | 61.269 | 91.259 | 382 | 51.18 | 15.59 |
| O | 1 | 1.520 | 50.433 | 64.143 | 93.018 | 432 | 57.72 | 17.59 |
| O | 1 | 1.738 | 50.623 | 60.763 | 89.928 | 329 | 50.03 | 14.08 |
| O | 1 | 1.526 | 50.699 | 63.146 | 92.064 | 399 | 55.45 | 16.51 |
| O | 1 | 1.534 | 50.391 | 63.080 | 92.024 | 398 | 55.30 | 16.46 |
| O | 1 | 1.667 | 44.154 | 59.616 | 90.175 | 350 | 47.42 | 14.36 |
| O | 1 | 1.507 | 50.634 | 63.531 | 92.502 | 415 | 56.33 | 17.01 |
| Al | 1 | 1.732 | 45.398 | 57.376 | 87.934 | 465 | 25.71 | 7.17 |
| Al | 1 | 1.744 | 41.094 | 54.642 | 86.336 | 391 | 21.93 | 6.07 |
| Al | 1 | 1.667 | 41.765 | 55.559 | 86.995 | 425 | 23.20 | 6.52 |
| Al | 1 | 1.770 | 41.727 | 54.405 | 86.093 | 378 | 21.60 | 5.90 |
| Al | 1 | 1.681 | 44.427 | 56.888 | 87.699 | 455 | 25.03 | 7.01 |
| Al | 1 | 1.755 | 42.061 | 54.834 | 86.369 | 391 | 22.20 | 6.09 |
| Al | 1 | 1.771 | 42.284 | 54.988 | 86.462 | 396 | 22.41 | 6.16 |
| Al | 1 | 1.730 | 43.127 | 55.833 | 87.038 | 424 | 23.58 | 6.55 |
| Al | 1 | 1.738 | 43.374 | 56.418 | 87.410 | 441 | 24.38 | 6.81 |
| Al | 1 | 1.727 | 44.368 | 56.853 | 87.647 | 452 | 24.99 | 6.98 |
| P | 1 | 1.531 | 54.841 | 66.096 | 93.846 | 867 | 33.05 | 9.85 |
| P | 1 | 1.518 | 62.790 | 72.866 | 98.363 | 1122 | 41.24 | 12.59 |
| P | 1 | 1.526 | 62.521 | 72.424 | 98.011 | 1100 | 40.71 | 12.37 |
| P | 1 | 1.507 | 62.521 | 72.564 | 98.194 | 1114 | 40.87 | 12.48 |

### Limits

As a test, six supercells were drawn from the harmonic phonons' own distribution of displacements, with zero-point motion. This is the rms force that the harmonic constants miss in them, as a share of the whole, at the first of 100, 300 and 600 K where it passes 40%. The test's supercell is smaller than the phonons', and has harmonic constants of its own. A large share need not shift an element's mean frequency much.

| T (K) | All atoms of S3 | N | O | Al | P |
| --- | --- | --- | --- | --- | --- |
| 100 | 51% | 69% | 16% | 18% | 16% |

The motion is harmonic, so the peaks are symmetric. These values have no error bar of their own. In S3 51% of the rms force at 100 K isn't harmonic, so its values at that temperature and above are rough. No separate long-range electric term is added to the phonons, so the splitting of longitudinal from transverse optical modes is missing at Γ and rough near it.

## Optical properties of Al5N3P2O12 in polymorph S3

It is one ordered structure, in space group P1.

#### Set-up

The cell has 44 atoms, and these vectors in Å, which fix the axes x, y and z and all fractional coordinates: a₁ = (7.3834, -0.0117, 0.0112); a₂ = (2.7574, 8.3827, -0.0041); a₃ = (3.1156, 0.5968, 9.0453). The ground state is that of r²SCAN+rVV10 in VASP, at 600 eV on a 3×2×2 mesh, with 224 valence electrons.

```
       N       E                     dE             d eps       ncg     rms          rms(c)
DAV:   1    -0.405339696983E+03   -0.40534E+03   -0.87566E+00  3424   0.181E+01    0.536E+00
DAV:   2    -0.405330134552E+03    0.95624E-02   -0.34824E-01  3648   0.302E+00    0.433E+00
DAV:   3    -0.405336861466E+03   -0.67269E-02   -0.20354E-01  3776   0.192E+00    0.947E-01
DAV:   4    -0.405324132082E+03    0.12729E-01   -0.57217E-02  3704   0.130E+00    0.471E-01
DAV:   5    -0.405324607904E+03   -0.47582E-03   -0.78610E-03  3704   0.390E-01    0.156E-01
DAV:   6    -0.405324470663E+03    0.13724E-03   -0.82284E-04  3712   0.238E-01    0.149E-01
DAV:   7    -0.405324488051E+03   -0.17389E-04   -0.36245E-04  3704   0.104E-01    0.526E-02
DAV:   8    -0.405324468546E+03    0.19505E-04   -0.78963E-05  3400   0.857E-02    0.218E-02
DAV:   9    -0.405324463225E+03    0.53216E-05   -0.46797E-05  2704   0.463E-02
   1 F= -.40532446E+03 E0= -.40532446E+03  d E =-.568309E-16
```

Its density was then held while many empty bands were found on other meshes. ε₂ is the sum of the squared dipoles of all the vertical transitions at each energy, integrated by tetrahedra, and ε₁ follows from it by the Kramers–Kronig relation. This treats electrons and holes as independent, so it has no excitons, no local fields and no transitions that need a phonon. These are the optical run's main settings.

```
ENCUT = 600
NBANDS = 278
ISMEAR = -5
SIGMA = 0.03
METAGGA = R2SCAN
LUSE_VDW = True
BPARAM = 11.95
CPARAM = 0.0093
ICHARG = 11
LOPTICS = True
OMEGAMAX = 120
NEDOS = 12001
CSHIFT = 1e-06
```

#### Convergence

On the 3×3×2 mesh VASP's real part begins with the static tensor:

```
  frequency dependent      REAL DIELECTRIC FUNCTION (independent particle, no local field effects) density-density
     E(ev)        X           Y           Z          XY          YZ          ZX
    0.000000    2.495222    2.489961    2.478950   -0.006109   -0.056124   -0.014073
```

On the 4×4×3 mesh VASP's real part begins with the static tensor:

```
  frequency dependent      REAL DIELECTRIC FUNCTION (independent particle, no local field effects) density-density
     E(ev)        X           Y           Z          XY          YZ          ZX
    0.000000    2.495188    2.488461    2.477865   -0.007018   -0.056114   -0.014233
```

| Mesh | Distinct points | Bands | Complete to (eV) | Least direct gap (eV) | ε₁(0) along x | Along y | Along z | Mean |
| --- | --- | --- | --- | --- | --- | --- | --- | --- |
| 3×3×2 | 10 | 288 | 25.59 | 3.977 | 2.495 | 2.490 | 2.479 | 2.488 |
| 4×4×3 | 26 | 288 | 25.53 | 3.975 | 2.495 | 2.489 | 2.478 | 2.487 |

A run is complete up to its top band's lowest level, measured from the valence top. VASP rounds the number of bands up to suit its processors, so two meshes can have unlike numbers. The finer mesh is the one used from here on. As a check, the static limit was also summed directly from the dipoles at the mesh's points, as ε = 1 + (8π e²/V) Σ w r²/ΔE, where r² is the squared dipole as a mean over x, y and z, with e² = 14.400 eV Å, V = 559.88 Å³ and w each point's weight with its spins. That gives 2.485, against 2.487 from VASP. Up to 23 eV, where both runs are complete, this sum is 2.403 on the coarser mesh and 2.403 on the finer. The table shows how this sum and the oscillator strengths build up with the transitions' energy.

| Up to (eV) | ε₁(0) so far | Electrons' worth of strength |
| --- | --- | --- |
| 4 | 1.000 | 0.00 |
| 5 | 1.019 | 0.16 |
| 6 | 1.046 | 0.50 |
| 7 | 1.100 | 1.42 |
| 8 | 1.155 | 2.71 |
| 9 | 1.240 | 5.22 |
| 10 | 1.356 | 9.52 |
| 11 | 1.530 | 17.28 |
| 12 | 1.656 | 24.01 |
| 14 | 1.885 | 39.68 |
| 16 | 2.065 | 56.10 |
| 18 | 2.214 | 73.55 |
| 20 | 2.317 | 88.47 |
| 22 | 2.381 | 99.87 |
| 24 | 2.421 | 108.59 |
| 26 | 2.450 | 115.81 |
| 28 | 2.468 | 121.12 |
| 30 | 2.477 | 124.11 |
| all | 2.485 | 128.23 |

A complete set of bands would give about the cell's 224 electrons, so 96 are missing, all in transitions above 25.53 eV. One electron's strength at the energy ΔE adds (4π e² ħ²/mV)/ΔE² = 2.46 eV²/ΔE² to the static permittivity. So the permittivity here is too low, by at most 96 × 2.46/25.53² = 0.36, and by less as far as those transitions lie higher.

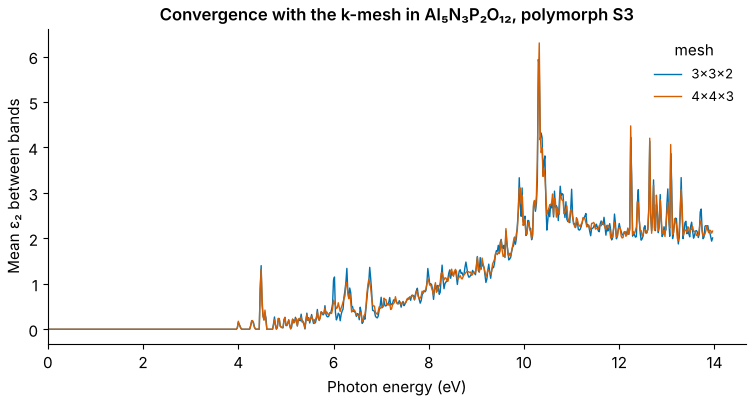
The mean ε₂ of transitions between bands on each k-mesh, as calculated, with no shift and no further smoothing.

#### The gap

The band edges were sought on the finer mesh and in a further run at the held density, at Γ and at the band edges' own points. These are VASP's levels in eV round the gap, where the edges and the least direct gap lie.

```
 k-point     1 :       0.2500    0.5000    0.3333
  band No.  band energies     occupation
    111       1.8468      2.00000
    112       2.3516      2.00000
    113       6.3265      0.00000
    114       6.6098      0.00000
 k-point     3 :       0.0000    0.0000    0.0000
  band No.  band energies     occupation
    111       1.8637      2.00000
    112       2.2502      2.00000
    113       6.3129      0.00000
    114       6.6261      0.00000
```

So r²SCAN+rVV10 has the valence top at (0.25, 0.5, 0.333) and the conduction bottom at Γ, and its gap is 6.3129 − 2.3516 = 3.961 eV. The least direct gap is 3.975 eV, at (0.25, 0.5, 0.333).

A semilocal functional tends to make gaps too narrow, so the levels were calculated again in the hybrid HSE06. A gap needs fewer k-points than a spectrum does. It was run at 500 eV on a 2×2×2 mesh, with the band edges' own points added at no weight where the mesh lacks them. r²SCAN was run first with the same settings and no rVV10, to give the starting orbitals and a gap to compare with.

```
 k-point     8 :       0.5000    0.5000    0.5000
  band No.  band energies     occupation
    111       1.8517      2.00000
    112       2.3701      2.00000
    113       6.3467      0.00000
    114       6.6046      0.00000
 k-point     1 :       0.0000    0.0000    0.0000
  band No.  band energies     occupation
    111       1.8839      2.00000
    112       2.2669      2.00000
    113       6.3288      0.00000
    114       6.6401      0.00000
```

Its gap is 6.3288 − 2.3701 = 3.959 eV, and its least direct gap among these few points 3.977 eV. The hybrid then took these settings and cycles.

```
ENCUT = 500
NBANDS = 128
GGA = PE
LHFCALC = True
HFSCREEN = 0.20787
PRECFOCK = Fast
```

```
       N       E                     dE             d eps       ncg     rms          rms(c)
DAV:   1    -0.403378327204E+03   -0.40338E+03   -0.36535E+00  2448   0.792E+00    0.128E+01
DAV:   2    -0.403418749038E+03   -0.40422E-01   -0.36371E-01  3600   0.263E+00    0.174E+01
DAV:   3    -0.403413820968E+03    0.49281E-02   -0.25183E-02  3552   0.767E-01    0.136E+01
DAV:   4    -0.403412183896E+03    0.16371E-02   -0.57006E-03  3392   0.346E-01    0.103E+01
DAV:   5    -0.403411224925E+03    0.95897E-03   -0.61179E-04  1584   0.135E-01    0.768E+00
DAV:   6    -0.403410650303E+03    0.57462E-03   -0.48142E-04  1584   0.126E-01    0.575E+00
DAV:   7    -0.403410349503E+03    0.30080E-03   -0.36940E-04  1584   0.124E-01
   1 F= -.40341035E+03 E0= -.40341035E+03  d E =-.130935E-26
```

These are its levels at every point that was run.

```
 k-point     1 :       0.0000    0.0000    0.0000
  band No.  band energies     occupation
    111       1.0389      2.00000
    112       1.5784      2.00000
    113       7.0234      0.00000
    114       7.3655      0.00000
 k-point     2 :       0.5000    0.0000    0.0000
  band No.  band energies     occupation
    111       1.0499      2.00000
    112       1.5906      2.00000
    113       7.0439      0.00000
    114       7.3355      0.00000
 k-point     3 :       0.0000    0.5000    0.0000
  band No.  band energies     occupation
    111       1.0348      2.00000
    112       1.6497      2.00000
    113       7.0300      0.00000
    114       7.3724      0.00000
 k-point     4 :       0.5000    0.5000    0.0000
  band No.  band energies     occupation
    111       1.0400      2.00000
    112       1.6202      2.00000
    113       7.0610      0.00000
    114       7.3361      0.00000
 k-point     5 :       0.0000    0.0000    0.5000
  band No.  band energies     occupation
    111       1.0040      2.00000
    112       1.6476      2.00000
    113       7.0432      0.00000
    114       7.3618      0.00000
 k-point     6 :       0.5000    0.0000    0.5000
  band No.  band energies     occupation
    111       1.0307      2.00000
    112       1.6446      2.00000
    113       7.0274      0.00000
    114       7.3109      0.00000
 k-point     7 :       0.0000    0.5000    0.5000
  band No.  band energies     occupation
    111       1.0326      2.00000
    112       1.6755      2.00000
    113       7.0509      0.00000
    114       7.3732      0.00000
 k-point     8 :       0.5000    0.5000    0.5000
  band No.  band energies     occupation
    111       1.0132      2.00000
    112       1.6786      2.00000
    113       7.0465      0.00000
    114       7.3161      0.00000
 k-point     9 :       0.2500   -0.3333    0.3333
  band No.  band energies     occupation
    111       1.0355      2.00000
    112       1.6662      2.00000
    113       7.0341      0.00000
    114       7.3417      0.00000
```

The valence top lies at (0.5, 0.5, 0.5) and the conduction bottom at Γ, so the gap is 7.0234 − 1.6786 = 5.345 eV. Among these points the least direct gap is 5.368 eV, at (0.5, 0.5, 0.5). At the same settings the hybrid thus changes the gap by +1.386 eV. Those settings, with no rVV10, a lower cutoff and fewer points, take the gap from r²SCAN+rVV10's 3.961 to 3.959 eV, which no error bar here covers. Against the gap of the spectrum's own bands, HSE06's lies 5.3448 − 3.9613 = 1.3835 eV higher. Moving all their empty levels up by that puts their least direct gap at 3.975 + 1.384 = 5.36 eV.

For an error bar both were run again on a 2×1×1 mesh. First r²SCAN, then HSE06:

```
 k-point     3 :       0.2500   -0.3333    0.3333
  band No.  band energies     occupation
    111       1.8733      2.00000
    112       2.3565      1.99862
    113       6.3343      0.00000
    114       6.6209      0.00000
 k-point     1 :       0.0000    0.0000    0.0000
  band No.  band energies     occupation
    111       1.8807      2.00000
    112       2.2632      2.00000
    113       6.3259      0.00000
    114       6.6370      0.00000
```

```
 k-point     3 :       0.2500   -0.3333    0.3333
  band No.  band energies     occupation
    111       1.0381      2.00000
    112       1.6733      2.00000
    113       7.0307      0.00000
    114       7.3386      0.00000
 k-point     1 :       0.0000    0.0000    0.0000
  band No.  band energies     occupation
    111       1.0315      2.00000
    112       1.5687      2.00000
    113       7.0243      0.00000
    114       7.3654      0.00000
```

Here the gaps are 6.3259 − 2.3565 = 3.969 eV and 7.0243 − 1.6733 = 5.351 eV, so the hybrid's change is +1.382 eV. HSE06's gaps on the two meshes differ by |5.3448 − 5.3510| = 0.0062 eV.

Spin–orbit coupling was left out, since no p, d or f shell of arsenic or a heavier element makes up 5% of either band edge.

#### Which transitions are allowed

A transition's oscillator strength along an axis is f = ΔE |r|² / (ħ²/2m), with r the dipole between its two states, read from VASP's file WAVEDER. It is added up over degenerate levels, for one spin. ħ²/2m is 3.810 eV Å². Here and below, physical constants are CODATA's. V1 is the highest filled band and C1 the lowest empty one. Here a transition counts as allowed if f reaches 0.05 along some axis, as forbidden if it stays under 0.001, and as weak in between. These are the lowest at the points of the further run, among those from at most the 11 highest filled bands to at most the 7 lowest empty ones, with r²SCAN+rVV10's own energies.

At (0.25, 0.5, 0.333):

| ΔE (eV) | From | To | r² along x, y, z (Å²) | f along x | f along y | f along z | Kind |
| --- | --- | --- | --- | --- | --- | --- | --- |
| 3.975 | V1 (O p 82%) | C1 (N p 88%) | 0.0011, 0.0062, 0.0030 | 0.0011 | 0.0064 | 0.0031 | weak |
| 4.258 | V1 (O p 82%) | C2 (N p 90%) | 0.0044, 0.0174, 0.0001 | 0.0049 | 0.0195 | 0.0001 | weak |
| 4.477 | V1 (O p 82%) | C3 (N p 90%) | 0.0127, 0.0107, 0.0041 | 0.0150 | 0.0126 | 0.0049 | weak |
| 4.480 | V2 (O p 96%) | C1 (N p 88%) | 0.0135, 0.0382, 0.0139 | 0.0158 | 0.0450 | 0.0164 | weak |
| 4.581 | V3 (O p 94%) | C1 (N p 88%) | 0.0045, 0.0087, 0.0056 | 0.0054 | 0.0105 | 0.0067 | weak |
| 4.763 | V2 (O p 96%) | C2 (N p 90%) | 0.0006, 0.0059, 0.0035 | 0.0007 | 0.0074 | 0.0043 | weak |
| 4.864 | V3 (O p 94%) | C2 (N p 90%) | 0.0001, 0.0107, 0.0046 | 0.0001 | 0.0136 | 0.0059 | weak |
| 4.867 | V1 (O p 82%) | C4 (N p 92%) | 0.0007, 0.0010, 0.0013 | 0.0009 | 0.0012 | 0.0016 | weak |
| 4.930 | V1 (O p 82%) | C5 (N p 91%) | 0.0052, 0.0001, 0.0005 | 0.0067 | 0.0002 | 0.0006 | weak |
| 4.981 | V2 (O p 96%) | C3 (N p 90%) | 0.0046, 0.0017, 0.0112 | 0.0060 | 0.0022 | 0.0146 | weak |
| 5.057 | V4 (O p 98%) | C1 (N p 88%) | 0.0047, 0.0030, 0.0014 | 0.0063 | 0.0040 | 0.0018 | weak |
| 5.083 | V3 (O p 94%) | C3 (N p 90%) | 0.0025, 0.0059, 0.0023 | 0.0033 | 0.0078 | 0.0031 | weak |

At (0.25, -0.333, 0.333):

| ΔE (eV) | From | To | r² along x, y, z (Å²) | f along x | f along y | f along z | Kind |
| --- | --- | --- | --- | --- | --- | --- | --- |
| 3.977 | V1 (O p 82%) | C1 (N p 88%) | 0.0011, 0.0073, 0.0032 | 0.0011 | 0.0077 | 0.0034 | weak |
| 4.264 | V1 (O p 82%) | C2 (N p 90%) | 0.0042, 0.0193, 0.0001 | 0.0047 | 0.0216 | 0.0001 | weak |
| 4.466 | V2 (O p 96%) | C1 (N p 88%) | 0.0135, 0.0410, 0.0150 | 0.0158 | 0.0481 | 0.0176 | weak |
| 4.482 | V1 (O p 82%) | C3 (N p 90%) | 0.0128, 0.0079, 0.0037 | 0.0151 | 0.0093 | 0.0043 | weak |
| 4.590 | V3 (O p 94%) | C1 (N p 88%) | 0.0032, 0.0072, 0.0052 | 0.0038 | 0.0087 | 0.0063 | weak |
| 4.753 | V2 (O p 96%) | C2 (N p 90%) | 0.0006, 0.0039, 0.0036 | 0.0007 | 0.0048 | 0.0045 | weak |
| 4.869 | V1 (O p 82%) | C4 (N p 92%) | 0.0019, 0.0005, 0.0009 | 0.0025 | 0.0006 | 0.0011 | weak |
| 4.877 | V3 (O p 94%) | C2 (N p 90%) | 0.0000, 0.0137, 0.0053 | 0.0000 | 0.0175 | 0.0068 | weak |
| 4.944 | V1 (O p 82%) | C5 (N p 91%) | 0.0048, 0.0002, 0.0003 | 0.0062 | 0.0003 | 0.0004 | weak |
| 4.971 | V2 (O p 96%) | C3 (N p 90%) | 0.0047, 0.0006, 0.0118 | 0.0061 | 0.0007 | 0.0153 | weak |
| 5.078 | V4 (O p 98%) | C1 (N p 88%) | 0.0064, 0.0008, 0.0008 | 0.0085 | 0.0010 | 0.0010 | weak |
| 5.095 | V3 (O p 94%) | C3 (N p 90%) | 0.0022, 0.0034, 0.0014 | 0.0029 | 0.0045 | 0.0018 | weak |

At Γ:

| ΔE (eV) | From | To | r² along x, y, z (Å²) | f along x | f along y | f along z | Kind |
| --- | --- | --- | --- | --- | --- | --- | --- |
| 4.063 | V1 (O p 79%) | C1 (N p 88%) | 0.0000, 0.0000, 0.0015 | 0.0000 | 0.0000 | 0.0016 | weak |
| 4.376 | V1 (O p 79%) | C2 (N p 90%) | 0.0053, 0.0012, 0.0009 | 0.0061 | 0.0014 | 0.0010 | weak |
| 4.449 | V2 (O p 96%) | C1 (N p 88%) | 0.0121, 0.0605, 0.0253 | 0.0141 | 0.0706 | 0.0295 | allowed |
| 4.524 | V3 (O p 96%) | C1 (N p 88%) | 0.0045, 0.0001, 0.0002 | 0.0053 | 0.0001 | 0.0003 | weak |
| 4.559 | V1 (O p 79%) | C3 (N p 89%) | 0.0250, 0.0027, 0.0032 | 0.0299 | 0.0032 | 0.0038 | weak |
| 4.762 | V2 (O p 96%) | C2 (N p 90%) | 0.0038, 0.0147, 0.0089 | 0.0047 | 0.0184 | 0.0112 | weak |
| 4.837 | V3 (O p 96%) | C2 (N p 90%) | 0.0000, 0.0086, 0.0006 | 0.0000 | 0.0109 | 0.0008 | weak |
| 4.946 | V2 (O p 96%) | C3 (N p 89%) | 0.0021, 0.0007, 0.0143 | 0.0027 | 0.0009 | 0.0185 | weak |
| 4.977 | V1 (O p 79%) | C4 (N p 92%) | 0.0000, 0.0023, 0.0001 | 0.0000 | 0.0029 | 0.0001 | weak |
| 5.012 | V4 (O p 98%) | C1 (N p 88%) | 0.0050, 0.0026, 0.0004 | 0.0065 | 0.0034 | 0.0005 | weak |
| 5.021 | V3 (O p 96%) | C3 (N p 89%) | 0.0067, 0.0000, 0.0025 | 0.0088 | 0.0000 | 0.0033 | weak |
| 5.062 | V1 (O p 79%) | C5 (N p 91%) | 0.0029, 0.0000, 0.0004 | 0.0039 | 0.0000 | 0.0005 | weak |

The lowest transition, at (0.25, 0.5, 0.333), goes from O p 82% to N p 88%. It is weak, with f = 0.006 along y. The lowest allowed one at the points listed lies 0.474 eV higher, at Γ.

#### The spectrum

These are rows of VASP's imaginary part, every 0.1 eV and then every 0.5, on the 4×4×3 mesh, from just under the gap, before any shift.

```
  frequency dependent IMAGINARY DIELECTRIC FUNCTION (independent particle, no local field effects) density-density
     E(ev)      X         Y         Z        XY        YZ        ZX
    3.700000    0.000000    0.000000    0.000000    0.000000    0.000000    0.000000
    3.800000    0.000000    0.000000    0.000000    0.000000    0.000000    0.000000
    3.900000    0.000000    0.000000    0.000000    0.000000    0.000000    0.000000
    4.000000    0.099071    0.334576    0.184850    0.163084   -0.218366   -0.126413
    4.100000    0.000000    0.000000    0.000000    0.000000    0.000000    0.000000
    4.200000    0.000000    0.000000    0.000000    0.000000    0.000000    0.000000
    4.300000    0.168932    0.385777    0.011574    0.225799    0.034474    0.020168
    4.400000    0.000000    0.000000    0.000000    0.000000    0.000000    0.000000
    4.500000    0.845664    0.617161    0.222453    0.610065   -0.092583   -0.016367
    4.600000    0.000000    0.000000    0.000000    0.000000    0.000000    0.000000
    4.700000    0.000000    0.000000    0.000000    0.000000    0.000000    0.000000
    4.800000    0.000000    0.000000    0.000000    0.000000    0.000000    0.000000
    4.900000    0.050445    0.070955    0.036531   -0.043646    0.003724   -0.005229
    5.000000    0.134428    0.023542    0.091351   -0.005509   -0.017735   -0.050077
    5.100000    0.001880    0.000868    0.001250   -0.001126   -0.000987    0.001296
    5.200000    0.317380    0.239735    0.101049    0.032444   -0.100112   -0.038016
    5.300000    0.260683    0.136450    0.137354    0.027326   -0.051709    0.127922
    5.400000    0.000202    0.000172    0.000083   -0.000033   -0.000028    0.000035
    5.500000    0.165139    0.214680    0.153058    0.010318   -0.057491    0.009320
    5.600000    0.090174    0.096843    0.123465   -0.007719   -0.057776    0.051409
    5.700000    0.112220    0.260268    0.219567   -0.044696   -0.073490    0.018838
    5.800000    0.162634    0.442022    0.374734   -0.071699   -0.197614    0.024571
    5.900000    0.130220    0.468808    0.303858   -0.081359   -0.227807    0.063321
    6.000000    0.376540    1.233348    0.418580    0.228500   -0.487340   -0.081060
    6.100000    0.498731    0.863534    0.483874   -0.005171   -0.426100   -0.039773
    6.200000    0.537775    0.782113    0.469430    0.086806   -0.206978   -0.037526
    6.300000    0.718742    1.169138    0.468515    0.372633   -0.132023   -0.002591
    6.400000    0.339520    0.565143    0.287785    0.146754   -0.114646   -0.029631
    6.500000    0.423280    0.265471    0.263918    0.058442   -0.000520    0.146963
    6.600000    0.190312    0.132328    0.122022    0.056200   -0.017044   -0.015800
    6.700000    1.282944    0.368029    0.742164    0.192097   -0.077542    0.106982
    6.800000    1.068262    0.473467    0.552985    0.152132   -0.079120    0.123392
    6.900000    0.404831    0.369202    0.329812    0.010294   -0.116439   -0.008510
    7.000000    0.660928    0.375063    0.502618   -0.092102   -0.077894   -0.005025
    7.100000    0.793031    0.438732    0.700120   -0.084065    0.002012   -0.079224
    7.200000    0.406785    0.417548    0.392547   -0.081716    0.016041   -0.028737
    7.300000    0.720046    0.685862    0.810486   -0.055700   -0.092753    0.014012
    7.400000    0.547418    0.551032    0.718934   -0.026752   -0.082276   -0.008524
    7.500000    0.478394    0.546525    0.729798   -0.054363    0.094428    0.018696
    7.600000    0.637308    0.746087    0.680201    0.019570    0.045661    0.016804
    7.700000    0.587706    0.760759    0.599784    0.049656    0.041160    0.050617
    7.800000    0.567978    0.766529    0.664985    0.000554    0.018705    0.006340
    7.900000    0.773713    0.850247    0.960855   -0.122914    0.080226    0.089002
    8.000000    0.871395    1.003872    1.327039   -0.137598    0.221007    0.047889
    8.100000    0.628481    0.745735    0.784692   -0.087929    0.109529    0.011080
    8.200000    0.729057    0.898649    1.263646   -0.000794    0.089553   -0.073134
    8.300000    0.830002    1.226427    1.415099   -0.072690    0.249996   -0.006387
    8.400000    0.694763    1.132724    1.273579    0.086583    0.236071   -0.019463
    8.500000    0.908826    1.309061    1.498421   -0.050350    0.268860   -0.023457
    8.600000    0.776941    1.015400    1.420731   -0.105001    0.232654   -0.043405
    8.700000    0.840760    1.233773    1.248968   -0.159240    0.236287   -0.045611
    8.800000    1.085089    1.213958    1.543119   -0.199686    0.282188   -0.050574
    8.900000    1.197574    1.125554    1.165752   -0.188809    0.195208   -0.107564
    9.000000    1.524667    1.163636    1.324397   -0.149035    0.111060   -0.203776
    9.100000    1.403978    1.165204    1.235539   -0.196744    0.116053   -0.083875
    9.200000    1.143748    1.038193    1.236549   -0.128626    0.053043   -0.108879
    9.300000    1.413236    1.067404    1.135783   -0.180862    0.012599   -0.003184
    9.400000    1.868796    1.652001    1.489430   -0.276511    0.148362   -0.116591
    9.500000    2.018731    1.480072    1.482719   -0.310830    0.048067   -0.182684
    9.600000    1.831278    1.556953    1.576438   -0.168187   -0.005210   -0.076654
    9.700000    1.697130    1.698629    1.747441   -0.044150   -0.003137   -0.093656
    9.800000    2.146447    2.032995    2.001948   -0.144986    0.008708   -0.065931
    9.900000    3.132219    4.686324    1.935399   -1.464184   -0.122887    0.018951
   10.000000    2.422486    2.170841    2.091842   -0.300833   -0.135892   -0.124438
   10.100000    2.544965    2.255727    2.405447   -0.030094   -0.216671   -0.082590
   10.200000    2.554572    2.637925    3.254314    0.245593   -0.522124   -0.141795
   10.300000    3.382691    4.699794    7.778037    0.237740   -3.005937   -0.260676
   10.400000    3.064966    2.693787    4.084872   -0.078214   -0.931039   -0.185260
   10.500000    2.599045    2.610531    2.639549   -0.218790   -0.348269    0.106384
   10.600000    3.551530    3.276014    2.669512   -0.397410   -0.411183    0.360029
   10.700000    2.971275    2.630138    2.400690   -0.524838   -0.171781    0.211864
   10.800000    3.172998    2.710551    2.546850   -0.138624    0.008040    0.224271
   10.900000    3.251839    2.633220    2.625469   -0.499859   -0.098156    0.252798
   11.000000    2.860376    2.646535    2.478595   -0.104257    0.026785   -0.030367
   11.100000    2.787932    2.238182    2.389725   -0.158951    0.000089    0.046306
   11.200000    2.658657    2.212481    2.112301   -0.053443   -0.115734   -0.117233
   11.300000    2.294195    2.511148    2.212874   -0.131691   -0.024945   -0.118951
   11.400000    2.347763    2.093847    2.109771   -0.091799   -0.080884   -0.273349
   11.500000    2.396265    2.101911    2.150030   -0.021434    0.045949   -0.030935
   11.600000    2.338229    2.263678    2.242991    0.017759   -0.033573   -0.101411
   11.700000    2.466453    2.061496    2.129424    0.064098    0.062877   -0.088126
   11.800000    2.408115    2.106425    2.173838    0.009706   -0.036974   -0.017862
   11.900000    2.438526    2.381021    2.281878    0.051946   -0.367665   -0.006266
   12.000000    2.482718    2.126077    2.120737    0.146275    0.041581   -0.049752
   12.100000    2.268012    2.058157    2.095472    0.026906    0.121229   -0.040630
   12.200000    2.275826    1.996627    1.892270   -0.044936    0.080011   -0.024170
   12.300000    2.255458    2.088710    2.090927   -0.059352   -0.038394   -0.185707
   12.400000    3.812464    2.036365    2.558595    0.062158    0.017104   -0.950719
   12.500000    2.128532    1.994877    2.016499    0.063694   -0.007960   -0.102208
   12.600000    1.976530    2.399581    2.313156   -0.024330   -0.143313    0.021513
   12.700000    2.179785    2.410608    2.285359    0.101765   -0.153988    0.105274
   12.800000    2.722628    2.156548    2.925638    0.210679   -0.238275   -0.571900
   12.900000    2.182667    1.978018    2.093183    0.081427   -0.096938    0.019273
   13.000000    2.069069    3.212596    2.271169   -0.049778    0.443055    0.026575
   13.100000    2.309274    2.210345    2.168062    0.033222   -0.032390    0.037188
   13.200000    2.240246    2.439632    2.227776   -0.040638   -0.080862   -0.004615
   13.300000    4.761385    2.372606    2.339474   -0.235919   -0.141694    0.428551
   13.400000    2.096374    2.301611    2.182591   -0.130291   -0.168695    0.045161
   13.500000    2.198209    2.328760    2.129959   -0.146438    0.006347    0.052668
   13.600000    2.189122    2.093362    2.128384   -0.168526   -0.055731    0.061509
   13.700000    1.991021    2.906705    2.204335   -0.100472    0.321105    0.069353
   13.800000    2.055515    2.122226    2.120063   -0.058941   -0.035828   -0.040011
   13.900000    2.060514    2.325527    2.177121   -0.090521   -0.123039    0.016943
   14.000000    3.015233    2.175004    2.262917    0.055037   -0.035868    0.162144
   14.500000    2.114294    1.964354    2.244136    0.155672   -0.111751   -0.007232
   15.000000    2.254663    1.881282    2.046887    0.176238   -0.017117    0.002294
   15.500000    2.251025    2.047927    2.096509    0.276030   -0.043976   -0.108718
   16.000000    2.256002    2.201383    2.076006    0.161046   -0.021819    0.110461
   16.500000    2.088431    2.050573    2.025001    0.013176   -0.035480   -0.077852
   17.000000    2.024418    2.133899    2.156739    0.072309   -0.025985    0.025698
   17.500000    1.794446    1.867850    1.980813    0.002180    0.007225    0.058855
   18.000000    1.634762    1.734832    1.812115    0.058540   -0.013778   -0.032374
   18.500000    1.550076    1.881609    1.763686   -0.092897    0.141332   -0.016674
   19.000000    1.382711    1.500050    1.496089   -0.111155    0.060903   -0.057928
   19.500000    1.605244    1.594806    1.498778   -0.005445   -0.010237    0.062202
   20.000000    1.282552    1.253611    1.305334    0.045452   -0.019835    0.068220
   20.500000    1.115500    1.209198    1.089226    0.064776   -0.047161    0.072755
   21.000000    1.082044    1.065785    1.034524    0.079128    0.046101    0.000550
   21.500000    0.948204    1.061596    0.976497    0.045356   -0.029246   -0.008816
   22.000000    0.944065    0.986289    0.924862    0.044413    0.000948    0.020119
   22.500000    0.828696    0.795746    0.797636   -0.005050    0.021730    0.029296
   23.000000    0.693622    0.739147    0.661939   -0.011489    0.017167   -0.008247
   23.500000    0.725802    0.680963    0.698695    0.025621    0.012117   -0.002482
```

Every transition under 30 eV was moved up by the 1.384 eV that brings the gap to HSE06's, with its dipole kept, and ε₁ was found again. That takes the mean static permittivity from 2.49 to 2.33, with principal values from 2.28 to 2.38.

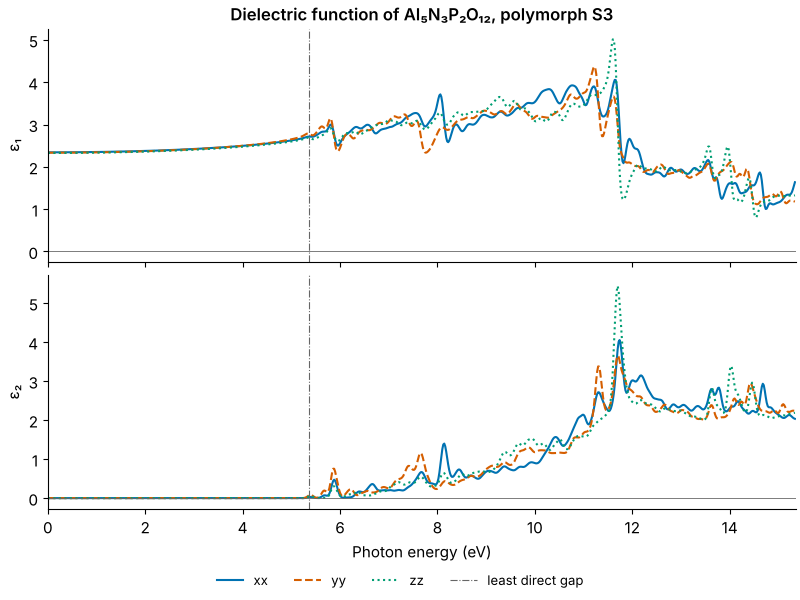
The real (top) and imaginary (bottom) diagonal parts of the dielectric tensor from independent transitions in r²SCAN+rVV10, moved up by 1.38 eV to HSE06's gap, smoothed by 0.05 eV.

The table gives the tensor that results, in the axes above, each value as a mean over 0.02 eV. The complex index is n + ik = √ε, the absorption coefficient is α = 4πk/λ, and the reflectance face on is |(√ε − 1)/(√ε + 1)|². In the table n, k and α are those of the mean of the tensor's diagonal, and R is the mean over its three principal polarisations.

| Energy (eV) | ε₁ xx | ε₁ yy | ε₁ zz | ε₁ xy | ε₁ xz | ε₁ yz | ε₂ xx | ε₂ yy | ε₂ zz | ε₂ xy | ε₂ xz | ε₂ yz | n | k | α (1/µm) | R (%) |
| --- | --- | --- | --- | --- | --- | --- | --- | --- | --- | --- | --- | --- | --- | --- | --- | --- |
| 0.0 | 2.34 | 2.33 | 2.33 | -0.01 | -0.01 | -0.05 | 0.00 | 0.00 | 0.00 | 0.00 | 0.00 | 0.00 | 1.528 | 0.000 | 0.00 | 4.4 |
| 0.5 | 2.34 | 2.34 | 2.33 | -0.01 | -0.01 | -0.05 | 0.00 | 0.00 | 0.00 | 0.00 | 0.00 | 0.00 | 1.528 | 0.000 | 0.00 | 4.4 |
| 1.0 | 2.35 | 2.34 | 2.33 | -0.01 | -0.01 | -0.05 | 0.00 | 0.00 | 0.00 | 0.00 | 0.00 | 0.00 | 1.530 | 0.000 | 0.00 | 4.4 |
| 1.5 | 2.36 | 2.35 | 2.34 | -0.01 | -0.01 | -0.05 | 0.00 | 0.00 | 0.00 | 0.00 | 0.00 | 0.00 | 1.534 | 0.000 | 0.00 | 4.4 |
| 2.0 | 2.38 | 2.37 | 2.36 | -0.01 | -0.01 | -0.05 | 0.00 | 0.00 | 0.00 | 0.00 | 0.00 | 0.00 | 1.539 | 0.000 | 0.00 | 4.5 |
| 2.5 | 2.40 | 2.39 | 2.38 | -0.01 | -0.01 | -0.05 | 0.00 | 0.00 | 0.00 | 0.00 | 0.00 | 0.00 | 1.545 | 0.000 | 0.00 | 4.6 |
| 3.0 | 2.42 | 2.42 | 2.40 | 0.00 | -0.01 | -0.05 | 0.00 | 0.00 | 0.00 | 0.00 | 0.00 | 0.00 | 1.554 | 0.000 | 0.00 | 4.7 |
| 3.5 | 2.45 | 2.45 | 2.44 | 0.00 | -0.01 | -0.06 | 0.00 | 0.00 | 0.00 | 0.00 | 0.00 | 0.00 | 1.564 | 0.000 | 0.00 | 4.8 |
| 4.0 | 2.50 | 2.50 | 2.48 | 0.00 | -0.02 | -0.07 | 0.00 | 0.00 | 0.00 | 0.00 | 0.00 | 0.00 | 1.578 | 0.000 | 0.00 | 5.0 |
| 4.4 | 2.54 | 2.54 | 2.52 | 0.01 | -0.02 | -0.07 | 0.00 | 0.00 | 0.00 | 0.00 | 0.00 | 0.00 | 1.591 | 0.000 | 0.00 | 5.2 |
| 4.5 | 2.55 | 2.56 | 2.53 | 0.01 | -0.02 | -0.07 | 0.00 | 0.00 | 0.00 | 0.00 | 0.00 | 0.00 | 1.595 | 0.000 | 0.00 | 5.3 |
| 4.6 | 2.56 | 2.57 | 2.54 | 0.01 | -0.02 | -0.08 | 0.00 | 0.00 | 0.00 | 0.00 | 0.00 | 0.00 | 1.599 | 0.000 | 0.00 | 5.3 |
| 4.7 | 2.58 | 2.59 | 2.55 | 0.01 | -0.02 | -0.08 | 0.00 | 0.00 | 0.00 | 0.00 | 0.00 | 0.00 | 1.604 | 0.000 | 0.00 | 5.4 |
| 4.8 | 2.59 | 2.61 | 2.57 | 0.01 | -0.02 | -0.08 | 0.00 | 0.00 | 0.00 | 0.00 | 0.00 | 0.00 | 1.609 | 0.000 | 0.00 | 5.4 |
| 4.9 | 2.61 | 2.63 | 2.58 | 0.02 | -0.02 | -0.09 | 0.00 | 0.00 | 0.00 | 0.00 | 0.00 | 0.00 | 1.614 | 0.000 | 0.00 | 5.5 |
| 5.0 | 2.62 | 2.65 | 2.60 | 0.02 | -0.03 | -0.09 | 0.00 | 0.00 | 0.00 | 0.00 | 0.00 | 0.00 | 1.620 | 0.000 | 0.00 | 5.6 |
| 5.1 | 2.64 | 2.68 | 2.62 | 0.03 | -0.03 | -0.10 | 0.00 | 0.00 | 0.00 | 0.00 | 0.00 | 0.00 | 1.626 | 0.000 | 0.00 | 5.7 |
| 5.2 | 2.67 | 2.71 | 2.64 | 0.04 | -0.03 | -0.11 | 0.00 | 0.00 | 0.00 | 0.00 | 0.00 | 0.00 | 1.634 | 0.000 | 0.00 | 5.8 |
| 5.3 | 2.70 | 2.76 | 2.67 | 0.06 | -0.05 | -0.13 | 0.00 | 0.00 | 0.00 | 0.00 | 0.00 | 0.00 | 1.647 | 0.000 | 0.00 | 6.0 |
| 5.4 | 2.69 | 2.70 | 2.64 | 0.02 | -0.01 | -0.07 | 0.07 | 0.19 | 0.12 | 0.10 | -0.08 | -0.12 | 1.636 | 0.039 | 2.13 | 5.9 |
| 5.5 | 2.74 | 2.79 | 2.67 | 0.06 | -0.02 | -0.11 | 0.00 | 0.00 | 0.00 | 0.00 | 0.00 | 0.00 | 1.653 | 0.000 | 0.00 | 6.1 |
| 5.6 | 2.81 | 2.94 | 2.72 | 0.13 | -0.03 | -0.14 | 0.00 | 0.00 | 0.00 | 0.00 | 0.00 | 0.00 | 1.681 | 0.000 | 0.00 | 6.4 |
| 5.7 | 2.77 | 2.72 | 2.78 | 0.01 | -0.07 | -0.22 | 0.12 | 0.26 | 0.01 | 0.15 | 0.02 | 0.03 | 1.661 | 0.039 | 2.26 | 6.2 |
| 5.8 | 3.02 | 3.27 | 2.96 | 0.31 | -0.19 | -0.43 | 0.00 | 0.00 | 0.00 | 0.00 | 0.00 | 0.00 | 1.755 | 0.000 | 0.00 | 7.5 |
| 5.9 | 2.35 | 2.07 | 2.49 | -0.54 | 0.24 | 0.26 | 0.60 | 0.34 | 0.11 | 0.38 | 0.08 | 0.03 | 1.522 | 0.114 | 6.83 | 4.9 |
| 6.0 | 2.58 | 2.43 | 2.62 | -0.24 | 0.05 | 0.08 | 0.00 | 0.00 | 0.00 | 0.00 | 0.00 | 0.00 | 1.595 | 0.000 | 0.00 | 5.3 |
| 6.1 | 2.75 | 2.82 | 2.83 | -0.09 | -0.01 | -0.13 | 0.00 | 0.00 | 0.00 | 0.00 | 0.00 | 0.00 | 1.673 | 0.000 | 0.01 | 6.3 |
| 6.2 | 2.82 | 2.93 | 2.85 | -0.11 | 0.01 | -0.15 | 0.00 | 0.12 | 0.04 | 0.01 | -0.01 | -0.07 | 1.693 | 0.016 | 1.00 | 6.6 |
| 6.3 | 2.94 | 2.65 | 2.85 | -0.07 | -0.02 | 0.00 | 0.03 | 0.06 | 0.02 | -0.03 | 0.00 | 0.00 | 1.677 | 0.011 | 0.72 | 6.4 |
| 6.4 | 2.90 | 2.89 | 2.68 | -0.03 | 0.11 | -0.03 | 0.16 | 0.07 | 0.05 | 0.05 | -0.03 | -0.01 | 1.681 | 0.028 | 1.80 | 6.5 |
| 6.5 | 3.04 | 2.94 | 2.88 | -0.08 | 0.07 | -0.13 | 0.10 | 0.09 | 0.06 | 0.00 | 0.03 | -0.06 | 1.719 | 0.025 | 1.63 | 7.0 |
| 6.6 | 2.94 | 2.79 | 2.86 | -0.09 | 0.05 | -0.02 | 0.37 | 0.25 | 0.07 | -0.02 | -0.01 | -0.09 | 1.694 | 0.067 | 4.51 | 6.7 |
| 6.7 | 2.74 | 2.94 | 2.96 | 0.01 | 0.00 | -0.07 | 0.45 | 0.19 | 0.14 | 0.09 | 0.12 | -0.03 | 1.698 | 0.076 | 5.17 | 6.8 |
| 6.8 | 2.94 | 3.17 | 3.10 | -0.04 | -0.01 | -0.08 | 0.24 | 0.17 | 0.16 | 0.05 | 0.05 | -0.04 | 1.753 | 0.054 | 3.72 | 7.5 |
| 6.9 | 2.94 | 3.05 | 3.02 | -0.01 | -0.04 | -0.17 | 0.23 | 0.28 | 0.17 | 0.04 | -0.04 | -0.07 | 1.735 | 0.064 | 4.50 | 7.3 |
| 7.0 | 3.00 | 3.08 | 3.18 | -0.12 | 0.00 | -0.18 | 0.17 | 0.21 | 0.21 | -0.01 | 0.04 | -0.09 | 1.758 | 0.055 | 3.94 | 7.6 |
| 7.1 | 2.99 | 3.31 | 3.11 | -0.08 | 0.06 | -0.18 | 0.13 | 0.33 | 0.25 | -0.05 | 0.01 | -0.12 | 1.772 | 0.068 | 4.88 | 7.8 |
| 7.2 | 3.03 | 3.15 | 3.02 | 0.03 | 0.03 | -0.16 | 0.28 | 0.54 | 0.52 | -0.04 | 0.06 | -0.23 | 1.756 | 0.128 | 9.31 | 7.8 |
| 7.3 | 3.10 | 3.23 | 2.99 | 0.06 | -0.04 | -0.11 | 0.16 | 0.56 | 0.34 | -0.04 | 0.07 | -0.26 | 1.766 | 0.101 | 7.46 | 7.9 |
| 7.4 | 3.17 | 3.01 | 3.05 | 0.02 | -0.02 | -0.02 | 0.33 | 1.02 | 0.40 | 0.18 | -0.03 | -0.41 | 1.762 | 0.166 | 12.49 | 8.2 |
| 7.5 | 3.23 | 2.87 | 2.93 | 0.06 | -0.06 | 0.17 | 0.45 | 0.67 | 0.40 | -0.02 | -0.04 | -0.31 | 1.741 | 0.146 | 11.07 | 7.7 |
| 7.6 | 3.24 | 3.27 | 3.13 | 0.21 | 0.02 | 0.04 | 0.59 | 0.90 | 0.49 | 0.16 | -0.04 | -0.25 | 1.802 | 0.183 | 14.10 | 8.6 |
| 7.7 | 3.00 | 2.30 | 2.93 | -0.09 | -0.08 | 0.20 | 0.64 | 0.99 | 0.45 | 0.36 | 0.00 | -0.12 | 1.669 | 0.208 | 16.26 | 7.1 |
| 7.8 | 3.05 | 2.41 | 2.93 | -0.20 | 0.07 | 0.21 | 0.39 | 0.57 | 0.30 | 0.14 | -0.04 | -0.15 | 1.676 | 0.124 | 9.80 | 6.7 |
| 7.9 | 3.14 | 2.53 | 3.08 | -0.17 | 0.01 | 0.15 | 0.41 | 0.25 | 0.26 | 0.05 | 0.12 | -0.01 | 1.710 | 0.090 | 7.17 | 7.0 |
| 8.0 | 3.42 | 2.82 | 3.26 | -0.12 | -0.01 | 0.07 | 0.19 | 0.16 | 0.20 | 0.05 | -0.03 | -0.04 | 1.780 | 0.051 | 4.14 | 7.9 |
| 8.1 | 3.94 | 2.99 | 3.24 | -0.08 | 0.18 | 0.11 | 1.60 | 0.40 | 0.78 | 0.25 | 0.18 | -0.07 | 1.858 | 0.250 | 20.53 | 9.7 |
| 8.2 | 2.36 | 2.82 | 2.95 | -0.30 | -0.19 | 0.11 | 0.80 | 0.40 | 0.48 | 0.09 | 0.09 | -0.07 | 1.655 | 0.170 | 14.12 | 6.6 |
| 8.3 | 2.90 | 2.94 | 3.18 | -0.26 | -0.13 | 0.11 | 0.40 | 0.30 | 0.29 | 0.01 | -0.04 | -0.06 | 1.736 | 0.095 | 8.00 | 7.3 |
| 8.4 | 3.07 | 3.10 | 3.24 | -0.18 | -0.10 | 0.14 | 0.70 | 0.36 | 0.41 | -0.04 | -0.06 | -0.03 | 1.776 | 0.138 | 11.76 | 8.0 |
| 8.5 | 2.72 | 3.12 | 3.20 | -0.18 | -0.05 | 0.07 | 0.62 | 0.44 | 0.63 | -0.04 | -0.09 | -0.01 | 1.743 | 0.161 | 13.91 | 7.7 |
| 8.6 | 3.01 | 3.17 | 3.26 | -0.14 | -0.02 | 0.07 | 0.45 | 0.43 | 0.47 | -0.08 | -0.04 | -0.03 | 1.779 | 0.127 | 11.03 | 8.0 |
| 8.7 | 2.94 | 3.09 | 3.24 | -0.14 | -0.03 | 0.10 | 0.67 | 0.60 | 0.63 | -0.06 | -0.02 | -0.05 | 1.767 | 0.179 | 15.80 | 8.1 |
| 8.8 | 3.02 | 3.20 | 3.30 | -0.13 | -0.01 | 0.18 | 0.49 | 0.52 | 0.64 | -0.02 | 0.00 | -0.03 | 1.787 | 0.154 | 13.75 | 8.3 |
| 8.9 | 3.28 | 3.32 | 3.30 | -0.09 | -0.03 | 0.10 | 0.52 | 0.55 | 0.70 | -0.03 | 0.02 | 0.05 | 1.823 | 0.161 | 14.56 | 8.8 |
| 9.0 | 3.26 | 3.32 | 3.34 | -0.13 | 0.01 | 0.09 | 0.69 | 0.76 | 0.66 | 0.01 | 0.05 | 0.06 | 1.828 | 0.192 | 17.53 | 9.0 |
| 9.1 | 3.23 | 3.34 | 3.54 | -0.16 | -0.09 | 0.03 | 0.63 | 0.82 | 0.68 | 0.02 | 0.07 | -0.02 | 1.846 | 0.193 | 17.76 | 9.2 |
| 9.2 | 3.22 | 3.23 | 3.63 | -0.26 | -0.01 | 0.15 | 0.58 | 0.76 | 0.72 | -0.03 | 0.03 | 0.01 | 1.842 | 0.186 | 17.32 | 9.1 |
| 9.3 | 3.32 | 3.33 | 3.67 | -0.21 | -0.07 | 0.16 | 0.75 | 0.82 | 0.98 | -0.11 | 0.09 | 0.08 | 1.868 | 0.227 | 21.36 | 9.7 |
| 9.4 | 3.18 | 3.19 | 3.38 | -0.13 | -0.12 | 0.05 | 0.80 | 0.95 | 1.21 | -0.11 | 0.07 | 0.17 | 1.823 | 0.271 | 25.79 | 9.3 |
| 9.5 | 3.30 | 3.37 | 3.64 | -0.10 | -0.19 | 0.04 | 0.77 | 0.89 | 1.02 | -0.09 | -0.07 | 0.07 | 1.869 | 0.240 | 23.06 | 9.8 |
| 9.6 | 3.35 | 3.56 | 3.63 | -0.11 | -0.09 | 0.17 | 0.66 | 0.93 | 1.26 | 0.04 | -0.12 | 0.13 | 1.891 | 0.251 | 24.42 | 10.2 |
| 9.7 | 3.38 | 3.37 | 3.25 | -0.12 | -0.02 | 0.07 | 0.80 | 1.19 | 1.30 | -0.06 | -0.01 | 0.24 | 1.850 | 0.297 | 29.17 | 9.9 |
| 9.8 | 3.50 | 3.36 | 3.47 | -0.21 | -0.10 | 0.03 | 0.77 | 1.22 | 1.37 | 0.05 | 0.00 | 0.23 | 1.879 | 0.298 | 29.59 | 10.3 |
| 9.9 | 3.52 | 3.17 | 3.24 | -0.38 | -0.12 | -0.04 | 0.89 | 1.27 | 1.37 | -0.13 | -0.03 | 0.28 | 1.847 | 0.318 | 31.95 | 10.0 |
| 10.0 | 3.56 | 3.23 | 2.98 | -0.24 | -0.07 | -0.16 | 0.89 | 1.07 | 1.38 | -0.15 | -0.06 | 0.21 | 1.829 | 0.304 | 30.81 | 9.7 |
| 10.1 | 3.75 | 3.19 | 3.19 | -0.20 | -0.12 | -0.16 | 0.90 | 1.24 | 1.29 | -0.13 | -0.07 | 0.18 | 1.863 | 0.307 | 31.46 | 10.2 |
| 10.2 | 3.83 | 3.19 | 3.01 | -0.20 | -0.09 | -0.17 | 1.13 | 1.23 | 1.46 | -0.20 | -0.03 | 0.26 | 1.861 | 0.341 | 35.28 | 10.4 |
| 10.3 | 3.89 | 3.16 | 3.13 | -0.16 | -0.18 | -0.24 | 1.29 | 1.13 | 1.19 | -0.18 | -0.15 | 0.18 | 1.870 | 0.322 | 33.62 | 10.3 |
| 10.4 | 3.69 | 3.26 | 3.36 | -0.19 | -0.10 | -0.21 | 1.70 | 1.23 | 1.72 | -0.23 | -0.46 | 0.20 | 1.898 | 0.408 | 43.00 | 11.4 |
| 10.5 | 3.43 | 3.34 | 3.45 | -0.13 | -0.09 | -0.17 | 1.57 | 1.17 | 1.84 | -0.24 | -0.38 | 0.23 | 1.890 | 0.404 | 43.03 | 11.3 |
| 10.6 | 3.77 | 3.49 | 3.12 | -0.17 | 0.11 | -0.32 | 1.27 | 1.11 | 1.22 | -0.16 | -0.08 | 0.03 | 1.886 | 0.317 | 34.09 | 10.5 |
| 10.7 | 3.90 | 3.75 | 3.47 | -0.21 | -0.08 | -0.13 | 1.41 | 1.14 | 1.23 | -0.20 | -0.02 | 0.07 | 1.951 | 0.323 | 35.01 | 11.4 |
| 10.8 | 3.87 | 3.60 | 3.53 | -0.11 | -0.01 | -0.34 | 1.85 | 1.60 | 1.55 | -0.26 | -0.13 | 0.13 | 1.962 | 0.425 | 46.49 | 12.4 |
| 10.9 | 3.73 | 3.62 | 3.47 | -0.17 | 0.01 | -0.40 | 2.55 | 1.59 | 1.61 | -0.53 | -0.29 | 0.02 | 1.960 | 0.489 | 54.01 | 13.0 |
| 11.0 | 3.78 | 3.84 | 3.45 | -0.16 | 0.10 | -0.37 | 2.95 | 1.87 | 1.57 | -0.68 | -0.10 | -0.01 | 1.994 | 0.534 | 59.51 | 13.8 |
| 11.1 | 3.66 | 3.89 | 3.60 | -0.12 | 0.04 | -0.41 | 1.72 | 1.61 | 1.54 | -0.03 | -0.09 | -0.01 | 1.972 | 0.412 | 46.33 | 12.4 |
| 11.2 | 3.92 | 4.30 | 3.63 | -0.53 | 0.10 | -0.48 | 2.04 | 1.92 | 1.93 | -0.15 | -0.07 | -0.04 | 2.044 | 0.480 | 54.46 | 13.9 |
| 11.3 | 3.37 | 3.56 | 3.74 | 0.09 | 0.01 | -0.47 | 3.02 | 4.30 | 2.01 | -1.48 | -0.09 | -0.08 | 2.035 | 0.764 | 87.48 | 17.1 |
| 11.4 | 3.09 | 2.68 | 3.72 | 0.54 | 0.07 | -0.46 | 2.59 | 2.63 | 2.00 | -0.53 | -0.17 | 0.03 | 1.889 | 0.637 | 73.58 | 14.3 |
| 11.5 | 3.11 | 3.32 | 3.83 | 0.07 | 0.15 | -0.56 | 2.21 | 2.23 | 2.22 | -0.15 | -0.02 | -0.13 | 1.936 | 0.573 | 66.82 | 13.5 |
| 11.6 | 3.79 | 3.66 | 4.88 | -0.04 | 0.09 | -1.10 | 2.81 | 2.63 | 3.02 | 0.18 | -0.12 | -0.58 | 2.132 | 0.661 | 77.73 | 16.6 |
| 11.7 | 4.41 | 2.74 | 2.18 | 0.02 | -0.02 | 0.19 | 5.57 | 4.68 | 8.14 | 0.05 | -0.46 | -3.06 | 2.234 | 1.372 | 162.67 | 26.4 |
| 11.8 | 1.74 | 2.77 | 1.08 | -0.06 | 0.43 | 0.62 | 3.34 | 3.40 | 3.76 | -0.20 | -0.10 | -1.04 | 1.707 | 1.025 | 122.58 | 19.2 |
| 11.9 | 2.76 | 2.22 | 1.54 | 0.14 | 0.26 | 0.68 | 2.58 | 2.70 | 2.64 | -0.18 | 0.11 | -0.34 | 1.673 | 0.790 | 95.27 | 14.7 |
| 12.0 | 2.46 | 2.01 | 1.86 | -0.12 | 0.11 | 0.46 | 2.89 | 2.42 | 2.48 | -0.18 | 0.16 | -0.18 | 1.652 | 0.786 | 95.60 | 13.9 |
| 12.1 | 2.44 | 1.99 | 2.06 | 0.13 | 0.11 | 0.42 | 2.92 | 2.54 | 2.30 | -0.61 | 0.30 | -0.19 | 1.663 | 0.777 | 95.26 | 13.6 |
| 12.2 | 2.00 | 1.77 | 1.84 | 0.19 | -0.17 | 0.39 | 3.29 | 2.74 | 2.47 | -0.34 | 0.23 | 0.00 | 1.623 | 0.873 | 107.99 | 15.1 |
| 12.3 | 1.64 | 1.84 | 1.88 | 0.55 | -0.26 | 0.32 | 2.67 | 2.34 | 2.41 | -0.23 | -0.01 | 0.04 | 1.555 | 0.796 | 99.20 | 13.7 |
| 12.4 | 1.62 | 1.77 | 1.91 | 0.39 | -0.13 | 0.13 | 2.53 | 2.47 | 2.46 | -0.15 | -0.03 | 0.00 | 1.552 | 0.802 | 100.74 | 13.5 |
| 12.5 | 1.76 | 2.05 | 1.89 | 0.34 | -0.14 | 0.13 | 2.65 | 2.28 | 2.36 | -0.19 | 0.08 | 0.02 | 1.578 | 0.769 | 97.42 | 13.0 |
| 12.6 | 1.85 | 2.14 | 2.12 | 0.36 | -0.13 | 0.04 | 2.60 | 2.27 | 2.13 | -0.04 | -0.13 | -0.17 | 1.602 | 0.728 | 92.99 | 12.4 |
| 12.7 | 1.75 | 1.78 | 1.99 | 0.34 | -0.04 | 0.18 | 2.17 | 2.42 | 2.21 | -0.07 | -0.10 | -0.07 | 1.543 | 0.735 | 94.55 | 12.1 |
| 12.8 | 2.04 | 1.96 | 1.97 | 0.31 | 0.12 | 0.26 | 2.42 | 2.26 | 2.24 | -0.03 | -0.23 | -0.05 | 1.586 | 0.727 | 94.30 | 12.3 |
| 12.9 | 1.79 | 1.90 | 1.96 | 0.24 | 0.00 | 0.18 | 2.32 | 2.14 | 2.20 | -0.03 | -0.02 | 0.06 | 1.548 | 0.716 | 93.66 | 11.7 |
| 13.0 | 1.97 | 1.96 | 1.89 | 0.35 | 0.06 | 0.16 | 2.30 | 2.30 | 2.24 | 0.03 | -0.06 | -0.01 | 1.571 | 0.725 | 95.55 | 12.1 |
| 13.1 | 1.72 | 1.92 | 1.86 | 0.27 | 0.06 | 0.06 | 2.34 | 2.13 | 2.14 | 0.12 | -0.05 | 0.10 | 1.532 | 0.719 | 95.48 | 11.6 |
| 13.2 | 1.75 | 1.69 | 1.81 | 0.11 | 0.04 | 0.10 | 2.13 | 2.00 | 1.98 | -0.02 | 0.02 | 0.01 | 1.490 | 0.685 | 91.60 | 10.7 |
| 13.3 | 1.93 | 1.62 | 1.81 | 0.23 | -0.03 | 0.31 | 2.44 | 2.16 | 2.14 | 0.06 | -0.05 | -0.25 | 1.527 | 0.736 | 99.27 | 12.0 |
| 13.4 | 1.76 | 1.87 | 1.93 | 0.07 | 0.05 | 0.32 | 2.39 | 2.17 | 2.12 | 0.14 | -0.01 | 0.12 | 1.541 | 0.723 | 98.16 | 11.7 |
| 13.5 | 2.06 | 1.95 | 2.13 | 0.16 | 0.15 | 0.22 | 2.34 | 2.04 | 2.07 | -0.01 | -0.08 | 0.12 | 1.583 | 0.679 | 92.85 | 11.3 |
| 13.6 | 2.78 | 2.53 | 3.73 | 0.92 | 1.19 | 1.04 | 2.38 | 2.08 | 2.04 | -0.05 | 0.04 | 0.14 | 1.833 | 0.591 | 81.46 | 13.4 |
| 13.7 | 1.74 | 1.62 | 1.80 | -0.08 | -0.56 | -0.29 | 2.22 | 2.00 | 2.12 | -0.05 | -0.18 | -0.05 | 1.491 | 0.709 | 98.49 | 11.5 |
| 13.8 | 0.72 | 1.94 | 1.61 | 0.01 | 0.31 | -0.09 | 3.02 | 2.09 | 2.32 | 0.06 | -0.54 | 0.01 | 1.463 | 0.847 | 118.43 | 14.3 |
| 13.9 | 1.53 | 1.95 | 2.22 | -0.02 | -0.02 | 0.04 | 2.24 | 2.06 | 2.18 | 0.03 | -0.10 | 0.03 | 1.545 | 0.699 | 98.45 | 11.4 |
| 14.0 | 1.99 | 2.05 | 4.05 | 0.08 | -0.85 | 0.12 | 2.19 | 2.24 | 3.16 | -0.06 | -0.35 | 0.07 | 1.788 | 0.708 | 100.43 | 13.7 |
| 14.1 | 1.64 | 1.80 | 1.23 | 0.18 | 0.24 | -0.11 | 2.22 | 3.97 | 2.97 | 0.38 | -0.07 | -1.11 | 1.579 | 0.967 | 138.20 | 16.2 |
| 14.2 | 1.10 | 2.07 | 0.81 | -0.11 | 0.82 | 0.04 | 2.38 | 2.11 | 2.26 | 0.11 | -0.02 | -0.03 | 1.403 | 0.802 | 115.37 | 14.4 |
| 14.3 | 1.53 | 1.55 | 1.25 | -0.03 | 0.24 | 0.54 | 2.31 | 1.96 | 2.05 | 0.02 | 0.02 | -0.09 | 1.414 | 0.746 | 108.08 | 12.0 |
| 14.4 | 1.53 | 1.78 | 1.79 | 0.16 | 0.37 | 0.41 | 2.03 | 3.88 | 2.34 | -0.08 | 0.06 | 0.73 | 1.570 | 0.876 | 127.80 | 14.5 |
| 14.5 | 1.34 | 0.88 | -0.03 | -0.35 | -0.34 | -0.85 | 2.14 | 2.25 | 2.30 | 0.01 | 0.12 | 0.12 | 1.241 | 0.898 | 132.00 | 17.4 |
| 14.6 | 1.68 | 0.97 | 0.89 | -0.03 | 0.10 | -0.32 | 2.03 | 2.15 | 1.95 | -0.05 | -0.01 | -0.11 | 1.332 | 0.769 | 113.77 | 12.2 |
| 14.7 | 0.31 | 1.20 | 1.08 | 0.04 | -0.13 | -0.17 | 3.92 | 2.22 | 2.17 | -0.17 | 0.31 | -0.16 | 1.371 | 1.009 | 150.36 | 17.1 |
| 14.8 | 1.45 | 1.19 | 1.13 | 0.03 | 0.01 | -0.03 | 2.19 | 2.17 | 2.08 | -0.14 | 0.04 | -0.16 | 1.369 | 0.784 | 117.63 | 12.1 |
| 14.9 | 1.13 | 1.44 | 1.29 | 0.07 | -0.02 | 0.06 | 2.20 | 2.33 | 2.07 | -0.13 | 0.05 | 0.04 | 1.385 | 0.794 | 119.90 | 12.3 |
| 15.0 | 1.16 | 1.30 | 1.27 | 0.08 | 0.00 | 0.00 | 2.14 | 2.00 | 2.08 | -0.17 | 0.08 | -0.07 | 1.354 | 0.767 | 116.58 | 11.6 |
| 15.1 | 1.27 | 1.09 | 1.26 | 0.17 | -0.07 | -0.11 | 2.00 | 2.88 | 2.23 | -0.14 | 0.03 | 0.25 | 1.390 | 0.852 | 130.45 | 13.6 |
| 15.2 | 1.46 | 1.23 | 1.39 | 0.18 | 0.01 | -0.15 | 2.22 | 2.10 | 2.17 | -0.06 | -0.02 | -0.03 | 1.399 | 0.773 | 119.04 | 12.0 |
| 15.3 | 1.37 | 1.16 | 1.30 | 0.21 | 0.06 | -0.03 | 2.04 | 2.29 | 2.18 | -0.12 | 0.03 | -0.07 | 1.377 | 0.788 | 122.23 | 12.3 |
| 15.5 | 1.03 | 1.04 | 1.03 | 0.21 | 0.00 | -0.07 | 2.08 | 2.14 | 2.21 | 0.01 | 0.04 | -0.11 | 1.306 | 0.821 | 128.91 | 12.9 |
| 16.0 | 1.33 | 1.21 | 1.07 | 0.25 | -0.03 | -0.05 | 2.20 | 1.99 | 2.19 | -0.01 | -0.08 | -0.09 | 1.350 | 0.786 | 127.51 | 12.2 |
| 16.5 | 1.12 | 1.15 | 1.05 | 0.14 | -0.06 | 0.00 | 2.22 | 1.99 | 2.00 | 0.23 | -0.07 | -0.17 | 1.314 | 0.788 | 131.70 | 12.0 |
| 17.0 | 0.90 | 1.17 | 1.15 | -0.09 | 0.12 | 0.06 | 2.37 | 2.09 | 2.07 | 0.22 | -0.04 | -0.08 | 1.322 | 0.823 | 141.82 | 12.9 |
| 17.5 | 0.78 | 0.84 | 1.02 | -0.16 | 0.00 | 0.04 | 2.32 | 2.13 | 2.23 | 0.07 | 0.16 | 0.01 | 1.280 | 0.870 | 154.40 | 14.1 |
| 18.0 | 0.43 | 0.83 | 0.70 | -0.03 | -0.02 | 0.09 | 2.10 | 2.11 | 2.10 | 0.02 | -0.09 | -0.04 | 1.194 | 0.879 | 160.44 | 14.6 |
| 18.5 | 0.35 | 0.64 | 0.54 | -0.01 | 0.01 | 0.15 | 1.94 | 1.94 | 2.11 | 0.03 | -0.02 | -0.11 | 1.133 | 0.882 | 165.32 | 15.0 |
| 19.0 | 0.34 | 0.49 | 0.49 | 0.03 | -0.05 | 0.12 | 1.85 | 1.94 | 1.99 | 0.05 | 0.00 | 0.01 | 1.098 | 0.876 | 168.64 | 15.1 |
| 19.5 | 0.21 | 0.39 | 0.22 | -0.09 | -0.02 | 0.11 | 1.62 | 1.80 | 1.72 | -0.03 | 0.00 | 0.02 | 1.001 | 0.855 | 168.95 | 15.6 |
| 20.0 | 0.12 | 0.16 | 0.08 | -0.02 | 0.01 | 0.09 | 1.56 | 1.70 | 1.76 | -0.13 | -0.06 | 0.10 | 0.948 | 0.882 | 178.86 | 17.2 |
| 20.5 | 0.24 | 0.06 | 0.02 | 0.05 | 0.11 | -0.05 | 1.42 | 1.39 | 1.42 | -0.06 | 0.02 | 0.04 | 0.872 | 0.808 | 167.94 | 16.2 |
| 21.0 | 0.06 | 0.05 | 0.00 | 0.07 | 0.07 | -0.01 | 1.34 | 1.42 | 1.31 | 0.03 | 0.03 | 0.03 | 0.836 | 0.812 | 172.79 | 17.1 |
| 21.5 | 0.04 | 0.15 | 0.00 | 0.04 | 0.00 | 0.01 | 1.25 | 1.27 | 1.25 | 0.06 | 0.04 | -0.04 | 0.811 | 0.773 | 168.43 | 16.4 |
| 22.0 | -0.01 | 0.01 | 0.01 | 0.02 | 0.01 | 0.04 | 1.08 | 1.10 | 1.13 | 0.06 | 0.06 | 0.01 | 0.744 | 0.743 | 165.69 | 17.3 |
| 22.5 | 0.05 | 0.12 | 0.05 | -0.02 | -0.04 | -0.01 | 0.99 | 1.05 | 0.99 | 0.07 | 0.03 | 0.03 | 0.736 | 0.687 | 156.62 | 15.5 |
| 23.0 | 0.07 | 0.03 | 0.05 | -0.04 | -0.04 | 0.01 | 0.93 | 1.06 | 0.96 | 0.04 | -0.02 | -0.01 | 0.720 | 0.683 | 159.19 | 15.9 |
| 23.5 | 0.02 | -0.01 | -0.02 | -0.07 | -0.02 | 0.00 | 0.89 | 0.89 | 0.85 | -0.01 | -0.02 | 0.02 | 0.661 | 0.664 | 158.17 | 17.5 |
| 24.0 | 0.10 | 0.10 | 0.08 | -0.03 | -0.01 | 0.01 | 0.79 | 0.79 | 0.76 | 0.02 | -0.02 | 0.01 | 0.663 | 0.588 | 143.08 | 14.8 |
| 24.5 | 0.11 | 0.10 | 0.13 | -0.02 | 0.02 | 0.01 | 0.66 | 0.71 | 0.67 | -0.02 | 0.00 | 0.03 | 0.634 | 0.535 | 132.77 | 14.2 |
| 25.0 | 0.11 | 0.11 | 0.13 | -0.06 | 0.00 | 0.00 | 0.67 | 0.66 | 0.66 | -0.02 | 0.03 | 0.01 | 0.628 | 0.529 | 133.95 | 14.3 |

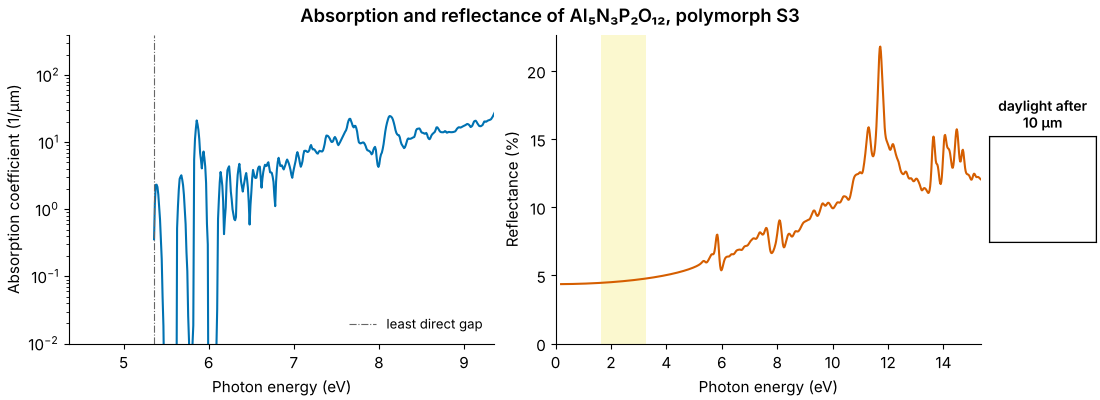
The absorption coefficient of the mean permittivity (left), and the reflectance face on as a mean over polarisations, smoothed by 0.05 eV (middle), moved up by 1.38 eV to HSE06's gap. Yellow marks the visible range. The square is the colour of daylight after 10 µm of the crystal, with no loss to reflection.

Daylight that has passed 10 µm of the crystal has the CIELAB coordinates L* 100, a* 0, b* 0, which is colourless. With no shift it has L* 100, a* 0, b* 0, which is colourless. Daylight and the eye are the CIE's standards, D65 and the observer of 1931.

These are the most prominent peaks of the mean ε₂ between bands below 15 eV, after smoothing by 0.1 eV. The shares are those of the transitions within 0.25 eV of each, by the shells on which they start and end.

| Energy (eV) | ε₂ | Largest shares |
| --- | --- | --- |
| 5.88 | 0.30 | O p → N p 81% |
| 7.64 | 0.66 | O p → N p 47%, O p → O p 17% and O p → O s 10% |
| 8.16 | 0.63 | O p → N p 41%, O p → O p 19% and O p → O s 11% |
| 11.72 | 3.66 | O p → O p 20%, O p → N p 17% and N p → N p 16% |
| 14.08 | 2.55 | O p → O p 28%, O p → Al p 11% and O p → Al s 8% |

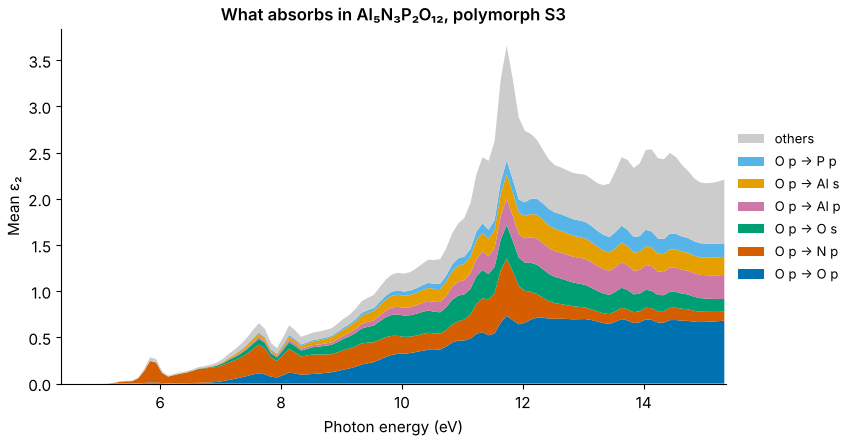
The mean ε₂, moved up by 1.38 eV to HSE06's gap, smoothed by 0.1 eV and split by the shells on which its transitions start and end. The shares are those at the coarser mesh's points, by the states' weights in the atoms' spheres.

#### Energy loss and films

A fast electron loses energy in proportion to −Im(1/ε), which peaks at a plasmon, where ε₁ passes through zero. A peak at which ε₁ stays far from zero comes from transitions between bands, and the main plasmon can lie above the range shown. Local fields, which are left out, move such peaks, and transitions above 30 eV count here only by their static part. The curve is highest near the end of its range, and isn't reliable there, since local fields can damp such a rise strongly and the calculated bands are running out.

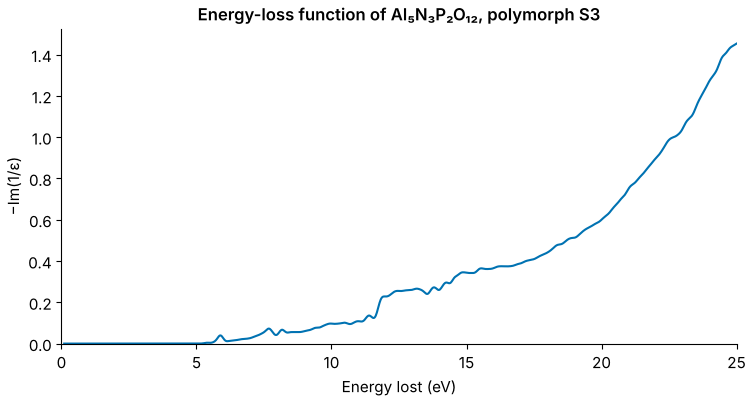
The loss function of the mean permittivity, as fast electrons would see it at small angles, moved up by 1.38 eV to HSE06's gap, smoothed by 0.1 eV.

A free-standing film of thickness d passes the share |(1 − r²) e^(iδ) / (1 − r² e^(2iδ))|² of the light, with r = (√ε − 1)/(√ε + 1) and δ = 2π √ε d/λ. The table gives it in %, for the mean permittivity.

| Wavelength (nm) | 50 nm | 200 nm | 1000 nm |
| --- | --- | --- | --- |
| 193 | 83.2 | 46.7 | 5.5 |
| 248 | 83.5 | 81.9 | 99.1 |
| 355 | 82.9 | 91.0 | 93.8 |
| 405 | 84.6 | 83.0 | 87.0 |
| 486 | 87.5 | 89.7 | 85.7 |
| 589 | 90.4 | 99.6 | 92.1 |
| 656 | 91.9 | 99.3 | 88.0 |
| 1064 | 96.4 | 84.6 | 97.4 |
| 1550 | 98.2 | 85.4 | 99.9 |
| 2500 | 99.3 | 91.6 | 92.7 |

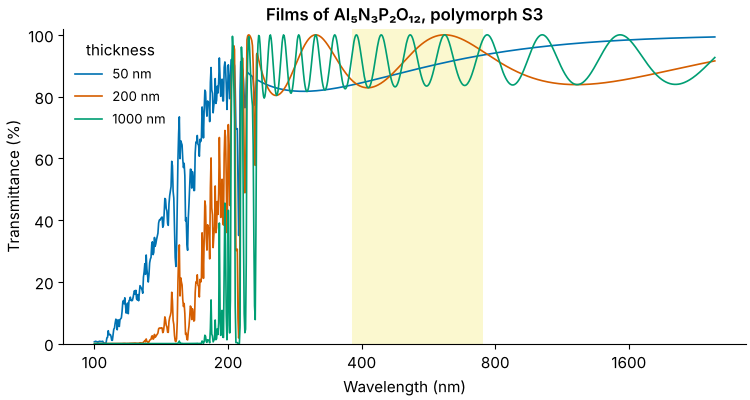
The transmittance of free-standing films of fine grains, with their interference fringes, moved up by 1.38 eV to HSE06's gap. Yellow marks the visible range.

#### Refractive index

Under the gap the principal indices are the roots of the tensor's eigenvalues, and the birefringence is the greatest less the least. The lattice's part, which lowers the index in the infrared, is left out.

| Wavelength (nm) | Least | Middle | Greatest | Mean | Birefringence |
| --- | --- | --- | --- | --- | --- |
| 248 | 1.589 | 1.617 | 1.653 | 1.620 | 0.064 |
| 355 | 1.543 | 1.567 | 1.582 | 1.564 | 0.039 |
| 405 | 1.535 | 1.558 | 1.572 | 1.555 | 0.037 |
| 486 | 1.527 | 1.549 | 1.562 | 1.546 | 0.035 |
| 589 | 1.521 | 1.543 | 1.555 | 1.540 | 0.034 |
| 656 | 1.519 | 1.541 | 1.552 | 1.537 | 0.033 |
| 1064 | 1.513 | 1.535 | 1.546 | 1.531 | 0.032 |
| 1550 | 1.512 | 1.533 | 1.544 | 1.529 | 0.032 |
| 2500 | 1.511 | 1.532 | 1.542 | 1.528 | 0.032 |
| 5000 | 1.510 | 1.532 | 1.542 | 1.528 | 0.032 |

The Abbe number is (n₅₈₉ − 1)/(n₄₈₆ − n₆₅₆) = 0.5399/0.00850 = 63. Infrared phonons and excitons, which are missing, would both lower it.

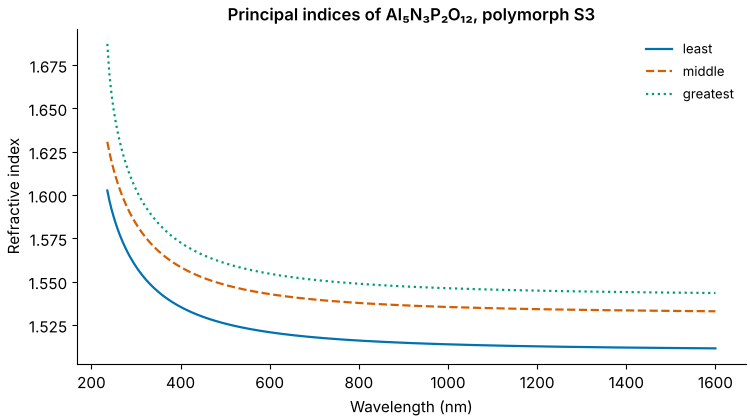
The three principal refractive indices where the crystal doesn't absorb by direct transitions, moved up by 1.38 eV to HSE06's gap. The lattice's part is left out.

Up to 4.02 eV the mean permittivity fits Sellmeier's form n² = 1.6088 + 0.7254 λ²/(λ² − 0.01691), with λ in µm, and misses by 8.0e-05 as a root mean square. From it come the group index, n − λ dn/dλ, and the dispersion of the group velocity, λ³/(2πc²) d²n/dλ². The lattice's part, which turns the dispersion negative in the infrared, is left out.

| Wavelength (nm) | Index | Group index | Dispersion (fs²/mm) |
| --- | --- | --- | --- |
| 355 | 1.564 | 1.647 | 186 |
| 405 | 1.555 | 1.615 | 147 |
| 486 | 1.546 | 1.585 | 110 |
| 589 | 1.540 | 1.565 | 84 |
| 656 | 1.537 | 1.558 | 74 |
| 1064 | 1.531 | 1.539 | 42 |
| 1550 | 1.529 | 1.533 | 28 |
| 2500 | 1.528 | 1.530 | 17 |

#### Excitons

The gap is indirect, so this is the exciton between the two band edges, and not the one that light makes directly. The band structure's run gave the edges' curvatures along x, y and z, as inverse masses in units of the free electron's: 0.063, 0.131, 0.189 for holes and 0.031, 0.031, 0.094 for electrons. Their means are 0.128 and 0.052, so the reduced mass is μ = 1/(0.128 + 0.052) = 5.566. With the electronic permittivity ε = 2.33, the hydrogen model binds an exciton by 13.606 eV × μ/ε² = 13900 meV, at a radius of 0.529 Å × ε/μ = 0.2 Å. That radius is under 8 Å, the least at which the model is trusted here, so the number only says that the exciton is tightly bound.

#### Error bars

Each value was found again from the coarser mesh's spectrum, and with the gap raised by its own error bar. Its error bar is the root of the sum of the two changes' squares. That covers the sampling of the Brillouin zone alone. The last column has each value with r²SCAN+rVV10's own gap, and so shows how much it hangs on the functional. Neither covers excitons, local fields or the lattice's motion.

|  | Finer mesh | Coarser mesh | Gap raised by its error bar | ± | With no shift |
| --- | --- | --- | --- | --- | --- |
| Mean electronic permittivity after the shift | 2.334 | 2.335 | 2.333 | 0.001 | 2.487 |
| Least principal permittivity | 2.280 | 2.282 | 2.280 | 0.002 | 2.424 |
| Greatest principal permittivity | 2.377 | 2.378 | 2.376 | 0.001 | 2.540 |
| Mean index at 589 nm | 1.5399 | 1.5402 | 1.5397 | 0.0004 | 1.5956 |
| Birefringence at 589 nm without local fields | 0.0338 | 0.0338 | 0.0338 | 0.0001 | 0.0416 |
| Abbe number | 63.5 | 63.5 | 63.6 | 0.1 | 43.9 |
| Energy at which absorption first reaches 1 per µm (eV) | 5.366 | 5.366 | 5.372 | 0.006 | 3.987 |
| Absorption 0.5 eV above the least direct gap (1/µm) | 20.42 | 21.57 | 18.29 | 2.43 | 15.47 |
| Absorption 1 eV above the least direct gap (1/µm) | 4.72 | 4.65 | 4.23 | 0.50 | 3.67 |
| Reflectance at 589 nm (%) | 4.52 | 4.52 | 4.52 | 0.00 | 5.27 |

The error bar of HSE06's gaps is the 0.0062 eV between its two meshes, and covers the mesh alone.

#### Limits

The shift rests on HSE06. Another hybrid can give another gap, which the error bars don't cover.

The exciton's radius is too small for the hydrogen model, so its binding is only a rough size.

Local fields differ between the axes, so they can change the birefringence by far more than its error bar here. A self-consistent response to a field includes them, and this spectrum doesn't.



Further known sources of error: the limited number of empty bands.

## Carrier masses of Al5N3P2O12 (S3)

The bands are VASP's, in r²SCAN, with a Hubbard U where the polymorph has one.

The values are those of state S3, which stands for the polymorph.

### The bands

The cell, in Å, is the one relaxed in r²SCAN+rVV10, with 44 atoms. Tensors below are in its Cartesian frame, directions in square brackets are the nearest short multiples of its vectors, within 8°, and k-points are fractions of its reciprocal vectors.

```
    7.3834    -0.0117     0.0112
    2.7574     8.3827    -0.0041
    3.1156     0.5968     9.0453
```

The density was found in r²SCAN without spin–orbit coupling, in VASP, with plane waves to 500 eV on a 4×3×3 mesh. rVV10, which serves the forces, is left out.

VASP printed these iterations, with the energy, its change and the residuals:

```
       N       E                     dE             d eps       ncg     rms          rms(c)
DAV:   1    -0.412602597353E+03   -0.41260E+03   -0.88876E+00  7960   0.158E+01    0.550E+00
DAV:   2    -0.412564767639E+03    0.37830E-01   -0.36862E-01  8680   0.279E+00    0.445E+00
DAV:   3    -0.412567148864E+03   -0.23812E-02   -0.17112E-01  8936   0.150E+00    0.642E-01
DAV:   4    -0.412559689460E+03    0.74594E-02   -0.52640E-02  8808   0.111E+00    0.619E-01
DAV:   5    -0.412559141511E+03    0.54795E-03   -0.36443E-03  7880   0.245E-01    0.116E-01
DAV:   6    -0.412559062090E+03    0.79421E-04   -0.44949E-04  8680   0.146E-01    0.109E-01
DAV:   7    -0.412559067776E+03   -0.56863E-05   -0.12500E-04  5432   0.525E-02    0.354E-02
DAV:   8    -0.412559071940E+03   -0.41639E-05   -0.34145E-05  4192   0.596E-02
   1 F= -.41255907E+03 E0= -.41255907E+03  d E =-.730957E-12
```

Transport needs the bands' slopes within a few kT of each edge, which a uniform mesh smooths over where a valley is narrow. So the levels were found on a 6×6×6 mesh. No band bends sharply enough near an edge to need a finer spacing there. The mesh has 112 distinct k-points. 6 valence and 6 conduction bands come within 1.2 eV of the edges, and BoltzTraP2 fitted each by a Fourier series that reaches 100 Å in real space. The density, the levels and the fit took 2153 s on 16 CPUs (AMD EPYC).

These are the levels in eV that VASP returned at those k-points, beginning with the nearest to either edge. V1 is the highest valence level and C1 the lowest conduction level.

| k | V3 | V2 | V1 | C1 | C2 | C3 |
| --- | --- | --- | --- | --- | --- | --- |
| (0, 0, 0) | 1.8087 | 1.8836 | 2.2666 | 6.3287 | 6.6401 | 6.8383 |
| (0.167, 0, 0.167) | 1.7867 | 1.8803 | 2.2886 | 6.3292 | 6.6317 | 6.8426 |
| (0.167, −0.167, 0.167) | 1.7674 | 1.8849 | 2.3105 | 6.3298 | 6.6328 | 6.8439 |
| (0, 0.167, 0) | 1.7983 | 1.8823 | 2.2863 | 6.3302 | 6.6413 | 6.8394 |
| (0.333, 0, 0.333) | 1.7549 | 1.8731 | 2.3264 | 6.3304 | 6.6122 | 6.8537 |
| (0.333, 0.5, 0.5) | 1.7705 | 1.8577 | 2.3720 | 6.3471 | 6.6138 | 6.8641 |
| (0.167, 0.5, 0.5) | 1.7660 | 1.8669 | 2.3714 | 6.3491 | 6.6341 | 6.8533 |
| (0.5, 0, 0.5) | 1.7446 | 1.8690 | 2.3431 | 6.3313 | 6.6015 | 6.8602 |
| (0.333, −0.167, 0.333) | 1.7475 | 1.8769 | 2.3410 | 6.3322 | 6.6131 | 6.8555 |
| (0.5, 0.5, 0.5) | 1.7785 | 1.8515 | 2.3698 | 6.3466 | 6.6046 | 6.8689 |
| (0.167, 0, 0) | 1.7995 | 1.8857 | 2.2746 | 6.3327 | 6.6350 | 6.8424 |
| (0, 0, 0.167) | 1.8043 | 1.8691 | 2.2879 | 6.3328 | 6.6393 | 6.8399 |
| (0.167, 0.167, 0.167) | 1.7967 | 1.8741 | 2.2973 | 6.3328 | 6.6332 | 6.8439 |
| (0, 0.333, 0) | 1.7812 | 1.8800 | 2.3228 | 6.3333 | 6.6439 | 6.8415 |
| (0.167, 0, 0.333) | 1.7744 | 1.8617 | 2.3218 | 6.3334 | 6.6281 | 6.8456 |
| (0.167, −0.167, 0.333) | 1.7589 | 1.8731 | 2.3341 | 6.3335 | 6.6298 | 6.8466 |
| (0.333, 0, 0.167) | 1.7729 | 1.8873 | 2.2968 | 6.3335 | 6.6191 | 6.8516 |
| (0, 0.167, −0.167) | 1.7954 | 1.8751 | 2.2971 | 6.3337 | 6.6401 | 6.8411 |
| (0.167, −0.167, 0) | 1.7820 | 1.8851 | 2.2998 | 6.3337 | 6.6366 | 6.8433 |
| (0.167, 0.5, 0.333) | 1.7622 | 1.8701 | 2.3686 | 6.3419 | 6.6345 | 6.8507 |
| (0, 0.5, 0.5) | 1.7684 | 1.8708 | 2.3685 | 6.3504 | 6.6454 | 6.8472 |
| (0.167, −0.333, 0.167) | 1.7610 | 1.8832 | 2.3394 | 6.3340 | 6.6355 | 6.8461 |
| (0.333, 0, 0.5) | 1.7576 | 1.8614 | 2.3404 | 6.3343 | 6.6101 | 6.8563 |
| (0.5, 0, 0.333) | 1.7584 | 1.8728 | 2.3284 | 6.3346 | 6.6054 | 6.8597 |
| (0, 0.5, 0) | 1.7741 | 1.8789 | 2.3399 | 6.3347 | 6.6452 | 6.8425 |
| (0, 0.167, 0.167) | 1.7939 | 1.8686 | 2.3095 | 6.3349 | 6.6414 | 6.8408 |
| (0.5, 0.167, 0.5) | 1.7543 | 1.8650 | 2.3494 | 6.3350 | 6.6022 | 6.8627 |
| (0.333, 0.167, 0.333) | 1.7741 | 1.8637 | 2.3296 | 6.3351 | 6.6133 | 6.8560 |
| (0.167, 0.167, 0) | 1.8099 | 1.8832 | 2.2762 | 6.3356 | 6.6355 | 6.8434 |
| (0.333, −0.167, 0.167) | 1.7653 | 1.8874 | 2.3142 | 6.3356 | 6.6196 | 6.8531 |
| (0.333, −0.167, 0.5) | 1.7501 | 1.8688 | 2.3497 | 6.3356 | 6.6118 | 6.8577 |
| (0, 0.333, −0.167) | 1.7799 | 1.8784 | 2.3274 | 6.3366 | 6.6430 | 6.8431 |
| (0.167, 0.333, 0.167) | 1.7869 | 1.8729 | 2.3276 | 6.3371 | 6.6358 | 6.8461 |
| (0.333, −0.333, 0.5) | 1.7576 | 1.8670 | 2.3652 | 6.3420 | 6.6137 | 6.8616 |
| (0.167, 0.333, 0.5) | 1.7747 | 1.8549 | 2.3651 | 6.3491 | 6.6310 | 6.8533 |
| (0.167, 0.167, 0.333) | 1.7827 | 1.8548 | 2.3338 | 6.3375 | 6.6293 | 6.8477 |
| (0.167, 0.5, 0.167) | 1.7705 | 1.8773 | 2.3478 | 6.3377 | 6.6370 | 6.8470 |
| (0.167, −0.333, 0) | 1.7768 | 1.8820 | 2.3258 | 6.3377 | 6.6387 | 6.8450 |
| (0.167, −0.333, 0.333) | 1.7541 | 1.8768 | 2.3574 | 6.3377 | 6.6331 | 6.8492 |
| (0.333, 0.167, 0.167) | 1.7910 | 1.8813 | 2.2964 | 6.3377 | 6.6202 | 6.8527 |
| (0, 0.333, 0.167) | 1.7798 | 1.8713 | 2.3385 | 6.3378 | 6.6445 | 6.8426 |
| (0.5, 0.167, 0.333) | 1.7658 | 1.8710 | 2.3321 | 6.3379 | 6.6068 | 6.8612 |
| (0.5, 0.167, −0.333) | 1.7681 | 1.8671 | 2.3373 | 6.3385 | 6.6053 | 6.8621 |
| (0, 0.5, 0.167) | 1.7739 | 1.8757 | 2.3472 | 6.3386 | 6.6452 | 6.8437 |
| (0.333, −0.333, 0.333) | 1.7579 | 1.8719 | 2.3588 | 6.3387 | 6.6152 | 6.8590 |
| (0.333, 0.167, 0.5) | 1.7731 | 1.8516 | 2.3469 | 6.3393 | 6.6100 | 6.8593 |
| (0.333, 0.333, 0.5) | 1.7786 | 1.8497 | 2.3630 | 6.3458 | 6.6119 | 6.8632 |
| (0.333, 0.5, 0.333) | 1.7739 | 1.8625 | 2.3629 | 6.3435 | 6.6164 | 6.8606 |
| (0.167, 0.333, 0) | 1.8015 | 1.8802 | 2.3043 | 6.3396 | 6.6374 | 6.8451 |
| (0.5, 0.333, 0.5) | 1.7711 | 1.8563 | 2.3628 | 6.3427 | 6.6038 | 6.8671 |
| (0.167, −0.333, 0.5) | 1.7620 | 1.8696 | 2.3624 | 6.3451 | 6.6338 | 6.8512 |
| (0, 0.333, 0.5) | 1.7720 | 1.8635 | 2.3621 | 6.3490 | 6.6432 | 6.8467 |
| (0.167, 0, −0.167) | 1.8057 | 1.8647 | 2.2965 | 6.3405 | 6.6347 | 6.8454 |
| (0.167, 0.5, 0) | 1.7859 | 1.8795 | 2.3286 | 6.3406 | 6.6391 | 6.8458 |
| (0.333, 0, 0) | 1.7924 | 1.8909 | 2.2803 | 6.3406 | 6.6239 | 6.8521 |
| (0, 0, 0.333) | 1.7902 | 1.8497 | 2.3264 | 6.3409 | 6.6378 | 6.8431 |
| (0, 0.5, 0.333) | 1.7711 | 1.8715 | 2.3615 | 6.3465 | 6.6453 | 6.8460 |
| (0.167, 0, 0.5) | 1.7763 | 1.8479 | 2.3408 | 6.3412 | 6.6278 | 6.8485 |
| (0.167, −0.167, 0.5) | 1.7670 | 1.8601 | 2.3469 | 6.3412 | 6.6307 | 6.8489 |
| (0.5, 0, 0.167) | 1.7835 | 1.8849 | 2.2962 | 6.3413 | 6.6136 | 6.8585 |
| (0.167, −0.167, −0.167) | 1.7928 | 1.8682 | 2.3137 | 6.3414 | 6.6372 | 6.8456 |
| (0.333, 0, −0.333) | 1.7825 | 1.8576 | 2.3267 | 6.3414 | 6.6147 | 6.8570 |
| (0, 0.167, −0.333) | 1.7842 | 1.8594 | 2.3294 | 6.3417 | 6.6390 | 6.8441 |
| (0.333, 0.333, 0.333) | 1.7827 | 1.8580 | 2.3484 | 6.3417 | 6.6154 | 6.8595 |
| (0.167, 0.333, 0.333) | 1.7753 | 1.8596 | 2.3573 | 6.3418 | 6.6325 | 6.8502 |
| (0.333, −0.333, 0.167) | 1.7746 | 1.8814 | 2.3319 | 6.3418 | 6.6213 | 6.8550 |
| (0.333, −0.167, 0) | 1.7869 | 1.8896 | 2.2950 | 6.3425 | 6.6249 | 6.8527 |
| (0.333, −0.167, −0.333) | 1.7748 | 1.8659 | 2.3328 | 6.3426 | 6.6169 | 6.8576 |
| (0, 0.167, 0.333) | 1.7853 | 1.8519 | 2.3406 | 6.3429 | 6.6403 | 6.8438 |
| (0.167, 0.167, −0.167) | 1.8146 | 1.8635 | 2.2959 | 6.3432 | 6.6340 | 6.8468 |
| (0.333, 0.333, 0.167) | 1.7988 | 1.8749 | 2.3145 | 6.3439 | 6.6217 | 6.8546 |
| (0.5, 0.167, 0.167) | 1.7896 | 1.8831 | 2.2998 | 6.3443 | 6.6147 | 6.8590 |
| (0.333, 0.167, 0) | 1.8063 | 1.8873 | 2.2799 | 6.3444 | 6.6237 | 6.8528 |
| (0, 0.333, −0.333) | 1.7740 | 1.8710 | 2.3474 | 6.3445 | 6.6427 | 6.8456 |
| (0.333, 0, −0.167) | 1.7996 | 1.8726 | 2.2966 | 6.3445 | 6.6216 | 6.8549 |
| (0, 0.333, 0.333) | 1.7766 | 1.8621 | 2.3578 | 6.3457 | 6.6441 | 6.8452 |
| (0.167, 0, −0.333) | 1.7955 | 1.8452 | 2.3291 | 6.3447 | 6.6311 | 6.8484 |
| (0.5, 0, 0) | 1.7941 | 1.8943 | 2.2783 | 6.3447 | 6.6178 | 6.8577 |
| (0.5, 0.167, −0.167) | 1.7902 | 1.8803 | 2.3054 | 6.3449 | 6.6131 | 6.8599 |
| (0, 0, 0.5) | 1.7805 | 1.8440 | 2.3440 | 6.3450 | 6.6371 | 6.8446 |
| (0.167, −0.333, −0.167) | 1.7889 | 1.8705 | 2.3310 | 6.3450 | 6.6393 | 6.8471 |
| (0.167, 0.167, 0.5) | 1.7798 | 1.8457 | 2.3501 | 6.3451 | 6.6279 | 6.8509 |
| (0.167, −0.167, −0.333) | 1.7869 | 1.8543 | 2.3372 | 6.3451 | 6.6343 | 6.8485 |
| (0.5, 0.333, 0.333) | 1.7809 | 1.8633 | 2.3450 | 6.3452 | 6.6081 | 6.8647 |
| (0.5, 0.333, −0.333) | 1.7833 | 1.8586 | 2.3506 | 6.3459 | 6.6065 | 6.8654 |
| (0.333, 0.167, −0.333) | 1.7942 | 1.8494 | 2.3336 | 6.3460 | 6.6135 | 6.8596 |
| (0.333, 0.5, 0.167) | 1.7902 | 1.8749 | 2.3326 | 6.3460 | 6.6223 | 6.8554 |
| (0.333, −0.167, −0.167) | 1.7946 | 1.8754 | 2.3051 | 6.3460 | 6.6235 | 6.8551 |
| (0, 0.167, 0.5) | 1.7784 | 1.8499 | 2.3498 | 6.3463 | 6.6391 | 6.8454 |
| (0.167, 0.333, −0.167) | 1.8060 | 1.8694 | 2.3136 | 6.3469 | 6.6358 | 6.8483 |
| (0.167, 0.5, −0.167) | 1.7943 | 1.8719 | 2.3315 | 6.3478 | 6.6386 | 6.8484 |
| (0.5, 0.5, 0.333) | 1.7889 | 1.8565 | 2.3546 | 6.3493 | 6.6080 | 6.8664 |
| (0.167, 0.167, −0.333) | 1.7978 | 1.8465 | 2.3327 | 6.3479 | 6.6303 | 6.8505 |
| (0.5, 0.167, 0) | 1.7997 | 1.8912 | 2.2848 | 6.3479 | 6.6180 | 6.8582 |
| (0.333, −0.333, 0) | 1.7943 | 1.8847 | 2.3101 | 6.3482 | 6.6259 | 6.8536 |
| (0.333, −0.333, −0.333) | 1.7779 | 1.8672 | 2.3457 | 6.3484 | 6.6182 | 6.8605 |
| (0.333, 0.167, −0.167) | 1.8108 | 1.8668 | 2.3002 | 6.3486 | 6.6203 | 6.8564 |
| (0.167, −0.333, −0.333) | 1.7809 | 1.8647 | 2.3495 | 6.3488 | 6.6369 | 6.8503 |
| (0.167, 0.5, −0.333) | 1.7820 | 1.8671 | 2.3533 | 6.3521 | 6.6361 | 6.8521 |
| (0.333, 0.5, −0.333) | 1.7871 | 1.8604 | 2.3525 | 6.3533 | 6.6170 | 6.8626 |
| (0.333, 0.333, 0) | 1.8128 | 1.8826 | 2.2946 | 6.3501 | 6.6245 | 6.8537 |
| (0.5, 0.333, 0.167) | 1.8014 | 1.8770 | 2.3122 | 6.3510 | 6.6154 | 6.8605 |
| (0.333, −0.333, −0.167) | 1.7989 | 1.8743 | 2.3177 | 6.3515 | 6.6243 | 6.8565 |
| (0.167, 0.333, −0.333) | 1.7902 | 1.8583 | 2.3446 | 6.3517 | 6.6327 | 6.8524 |
| (0.5, 0.333, −0.167) | 1.8022 | 1.8730 | 2.3182 | 6.3517 | 6.6138 | 6.8613 |
| (0.333, 0.333, −0.333) | 1.7957 | 1.8508 | 2.3464 | 6.3520 | 6.6146 | 6.8624 |
| (0.333, 0.5, 0) | 1.8063 | 1.8813 | 2.3101 | 6.3521 | 6.6256 | 6.8539 |
| (0.333, 0.333, −0.167) | 1.8147 | 1.8653 | 2.3121 | 6.3542 | 6.6208 | 6.8577 |
| (0.5, 0.333, 0) | 1.8101 | 1.8852 | 2.2973 | 6.3543 | 6.6183 | 6.8587 |
| (0.5, 0.5, 0.167) | 1.8072 | 1.8715 | 2.3215 | 6.3548 | 6.6149 | 6.8613 |
| (0.333, 0.5, −0.167) | 1.8075 | 1.8704 | 2.3210 | 6.3557 | 6.6229 | 6.8575 |
| (0.5, 0.5, 0) | 1.8145 | 1.8824 | 2.3032 | 6.3576 | 6.6184 | 6.8587 |

BoltzTraP2 returned 2.3738 eV for the valence band's top and 6.3287 eV for the conduction band's bottom. Their difference is a gap of 3.955 eV, against 3.967 eV in the run that relaxed the cell, which had rVV10 and other settings. A semilocal gap is too narrow, and a hybrid functional widens it by mixing in exact exchange. In separate runs in our DFT code, the dielectric-dependent hybrid of r²SCAN made this state's gap 3.915 eV wider than r²SCAN did, so for transport the two sides were moved that much further apart. That matters only for carriers that heat excites across it, and leaves the masses as they are.

A series can swing between its points, so 40 further k-points beside the edges were calculated and kept out of the fit:

| k | V1 calculated | V1 fitted | C1 calculated | C1 fitted |
| --- | --- | --- | --- | --- |
| (0.005, −0.012, −0.007) | 2.2669 | 2.2669 | 6.3288 | 6.3287 |
| (−0.026, −0.009, 0.019) | 2.2672 | 2.2672 | 6.3291 | 6.3290 |
| (−0.016, 0.032, −0.047) | 2.2690 | 2.2691 | 6.3289 | 6.3289 |
| (−0.068, 0.059, 0.038) | 2.2763 | 2.2762 | 6.3305 | 6.3305 |
| (0.005, 0.155, −0.007) | 2.2831 | 2.2832 | 6.3301 | 6.3300 |
| (−0.026, 0.158, 0.019) | 2.2882 | 2.2882 | 6.3303 | 6.3303 |
| (−0.016, 0.199, −0.047) | 2.2939 | 2.2940 | 6.3306 | 6.3306 |
| (−0.068, 0.226, 0.038) | 2.3081 | 2.3081 | 6.3327 | 6.3327 |
| (0.005, 0.488, 0.493) | 2.3685 | 2.3685 | 6.3504 | 6.3504 |
| (−0.026, 0.491, −0.481) | 2.3687 | 2.3686 | 6.3502 | 6.3501 |
| (−0.016, −0.468, 0.453) | 2.3670 | 2.3670 | 6.3502 | 6.3502 |
| (−0.068, −0.441, −0.462) | 2.3697 | 2.3698 | 6.3495 | 6.3495 |
| (0.171, −0.012, 0.159) | 2.2884 | 2.2883 | 6.3291 | 6.3291 |
| (0.14, −0.009, 0.185) | 2.2914 | 2.2914 | 6.3293 | 6.3294 |
| (0.15, 0.032, 0.12) | 2.2791 | 2.2792 | 6.3295 | 6.3296 |
| (0.099, 0.059, 0.205) | 2.2964 | 2.2964 | 6.3316 | 6.3316 |
| (0.171, 0.488, 0.326) | 2.3679 | 2.3679 | 6.3417 | 6.3417 |
| (0.14, 0.491, 0.352) | 2.3697 | 2.3697 | 6.3432 | 6.3432 |
| (0.15, −0.468, 0.286) | 2.3637 | 2.3636 | 6.3396 | 6.3397 |
| (0.099, −0.441, 0.371) | 2.3667 | 2.3667 | 6.3440 | 6.3441 |
| (0.171, 0.488, 0.493) | 2.3719 | 2.3719 | 6.3489 | 6.3489 |
| (0.14, 0.491, −0.481) | 2.3697 | 2.3698 | 6.3501 | 6.3501 |
| (0.15, −0.468, 0.453) | 2.3718 | 2.3718 | 6.3469 | 6.3469 |
| (0.099, −0.441, −0.462) | 2.3668 | 2.3668 | 6.3500 | 6.3499 |
| (0.171, −0.178, 0.159) | 2.3122 | 2.3122 | 6.3301 | 6.3301 |
| (0.14, −0.175, 0.185) | 2.3125 | 2.3125 | 6.3300 | 6.3301 |
| (0.15, −0.135, 0.12) | 2.2980 | 2.2980 | 6.3294 | 6.3294 |
| (0.099, −0.108, 0.205) | 2.3014 | 2.3013 | 6.3305 | 6.3305 |
| (0.338, −0.012, 0.326) | 2.3260 | 2.3260 | 6.3303 | 6.3303 |
| (0.307, −0.009, 0.352) | 2.3286 | 2.3286 | 6.3305 | 6.3305 |
| (0.317, 0.032, 0.286) | 2.3167 | 2.3167 | 6.3307 | 6.3308 |
| (0.265, 0.059, 0.371) | 2.3295 | 2.3295 | 6.3329 | 6.3329 |
| (0.338, 0.488, 0.493) | 2.3720 | 2.3720 | 6.3470 | 6.3470 |
| (0.307, 0.491, −0.481) | 2.3713 | 2.3713 | 6.3482 | 6.3482 |
| (0.317, −0.468, 0.453) | 2.3729 | 2.3729 | 6.3450 | 6.3450 |
| (0.265, −0.441, −0.462) | 2.3688 | 2.3688 | 6.3481 | 6.3481 |
| (−0.495, 0.488, 0.493) | 2.3697 | 2.3697 | 6.3465 | 6.3466 |
| (0.474, 0.491, −0.481) | 2.3696 | 2.3696 | 6.3467 | 6.3468 |
| (0.484, −0.468, 0.453) | 2.3687 | 2.3687 | 6.3464 | 6.3465 |
| (0.432, −0.441, −0.462) | 2.3681 | 2.3681 | 6.3465 | 6.3465 |

Over all the bands, weighted by how near each level is to its edge, the root mean square miss is 0.1 meV. The series overshoots the calculated edges by 2 meV at most.

### Valleys and band edges

A valley is a minimum of a band's distance from the gap. Minima with a barrier of under 15 meV between them count as one valley, which is placed at a point of symmetry if it holds one, and its depth is that of its lowest point. These lie within 0.3 eV of their edge. Copies are those that symmetry makes, less any that are joined in that way, and more copies or bands hold more carriers at the same energy.

| Carriers | k | Depth (eV) | Copies | Bands |
| --- | --- | --- | --- | --- |
| holes | (0.5, 0.5, 0.5) | 0.000 | 1 | 1 |
| electrons | (0, 0, 0) | 0.000 | 1 | 1 |
| electrons | (0.5, 0, 0.5) | 0.273 | 1 | 1 |

The highest valence band is 0.11 eV wide among the calculated points, and the lowest conduction band 0.03 eV.

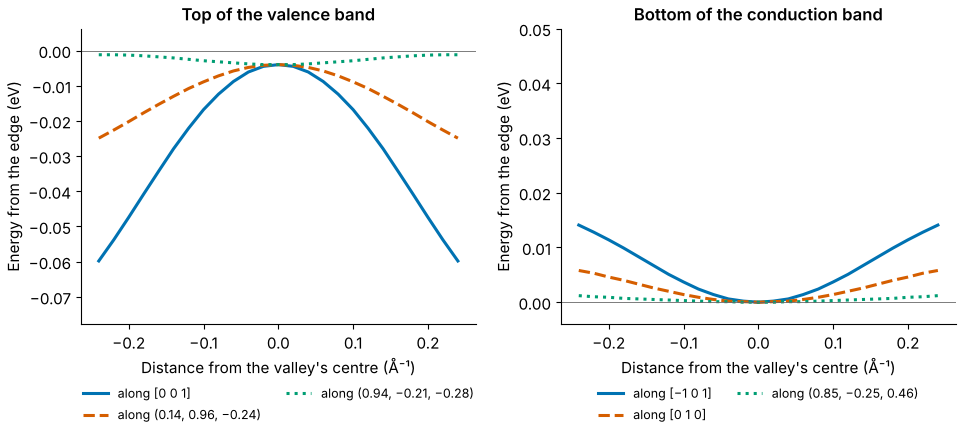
The interpolated bands of Al5N3P2O12 (S3) near each edge, in r²SCAN, along the three principal axes of that side's conductivity. Thick lines are the band at the edge, and thin ones any of the next three that come into view. The two panels have their own scales.

The band at the holes' edge, in eV from that edge, through k = (0.5, 0.5, 0.5):

| Distance (Å⁻¹) | Along [0 0 1] | Along (0.14, 0.96, −0.24) | Along (0.94, −0.21, −0.28) |
| --- | --- | --- | --- |
| −0.24 | −0.0598 | −0.0249 | −0.0012 |
| −0.22 | −0.0538 | −0.0226 | −0.0012 |
| −0.20 | −0.0474 | −0.0202 | −0.0013 |
| −0.18 | −0.0408 | −0.0177 | −0.0015 |
| −0.16 | −0.0343 | −0.0153 | −0.0018 |
| −0.14 | −0.0279 | −0.0130 | −0.0021 |
| −0.12 | −0.0221 | −0.0108 | −0.0025 |
| −0.10 | −0.0168 | −0.0089 | −0.0029 |
| −0.08 | −0.0124 | −0.0072 | −0.0032 |
| −0.06 | −0.0088 | −0.0058 | −0.0035 |
| −0.04 | −0.0061 | −0.0048 | −0.0038 |
| −0.02 | −0.0045 | −0.0042 | −0.0040 |
| 0.00 | −0.0040 | −0.0040 | −0.0040 |
| 0.02 | −0.0045 | −0.0042 | −0.0040 |
| 0.04 | −0.0061 | −0.0048 | −0.0038 |
| 0.06 | −0.0088 | −0.0058 | −0.0035 |
| 0.08 | −0.0124 | −0.0072 | −0.0032 |
| 0.10 | −0.0168 | −0.0089 | −0.0029 |
| 0.12 | −0.0221 | −0.0108 | −0.0025 |
| 0.14 | −0.0279 | −0.0130 | −0.0021 |
| 0.16 | −0.0343 | −0.0153 | −0.0018 |
| 0.18 | −0.0408 | −0.0177 | −0.0015 |
| 0.20 | −0.0474 | −0.0202 | −0.0013 |
| 0.22 | −0.0538 | −0.0226 | −0.0012 |
| 0.24 | −0.0598 | −0.0249 | −0.0012 |

Its rise is its mean move away from the gap at ±0.04 Å⁻¹, and a parabola has m/mₑ = 3.81 eV Å² × k² over that rise. These masses are the fitted series' at this one point, and the next section's average over all the warm carriers.

| Along | Rise (meV) | Mass (mₑ) |
| --- | --- | --- |
| [0 0 1] | 2.10 | 2.9 |
| (0.14, 0.96, −0.24) | 0.80 | 7.6 |
| (0.94, −0.21, −0.28) | −0.20 | flat |

The band at the electrons' edge, in eV from that edge, through k = (0, 0, 0):

| Distance (Å⁻¹) | Along [−1 0 1] | Along [0 1 0] | Along (0.85, −0.25, 0.46) |
| --- | --- | --- | --- |
| −0.24 | 0.0141 | 0.0058 | 0.0012 |
| −0.22 | 0.0128 | 0.0053 | 0.0010 |
| −0.20 | 0.0114 | 0.0046 | 0.0009 |
| −0.18 | 0.0099 | 0.0040 | 0.0007 |
| −0.16 | 0.0083 | 0.0033 | 0.0006 |
| −0.14 | 0.0067 | 0.0026 | 0.0005 |
| −0.12 | 0.0051 | 0.0020 | 0.0004 |
| −0.10 | 0.0037 | 0.0014 | 0.0003 |
| −0.08 | 0.0024 | 0.0009 | 0.0002 |
| −0.06 | 0.0014 | 0.0005 | 0.0001 |
| −0.04 | 0.0006 | 0.0002 | 0.0001 |
| −0.02 | 0.0002 | 0.0001 | 0.0000 |
| 0.00 | 0.0000 | 0.0000 | 0.0000 |
| 0.02 | 0.0002 | 0.0001 | 0.0000 |
| 0.04 | 0.0006 | 0.0002 | 0.0001 |
| 0.06 | 0.0014 | 0.0005 | 0.0001 |
| 0.08 | 0.0024 | 0.0009 | 0.0002 |
| 0.10 | 0.0037 | 0.0014 | 0.0003 |
| 0.12 | 0.0051 | 0.0020 | 0.0004 |
| 0.14 | 0.0067 | 0.0026 | 0.0005 |
| 0.16 | 0.0083 | 0.0033 | 0.0006 |
| 0.18 | 0.0099 | 0.0040 | 0.0007 |
| 0.20 | 0.0114 | 0.0046 | 0.0009 |
| 0.22 | 0.0128 | 0.0053 | 0.0010 |
| 0.24 | 0.0141 | 0.0058 | 0.0012 |

Its rises and masses are found in the same way.

| Along | Rise (meV) | Mass (mₑ) |
| --- | --- | --- |
| [−1 0 1] | 0.60 | 10 |
| [0 1 0] | 0.20 | flat |
| (0.85, −0.25, 0.46) | 0.10 | flat |

### Effective masses

The mass that counts for conduction averages over every valley and band that the carriers occupy. With one time τ between collisions, σ = ne²τ/m, so the calculated σ/τ and n give the tensor 1/m without any knowledge of τ.

For holes at 300 K, BoltzTraP2 returned these densities and conductivities, with σ/τ in 10¹⁶ S/(m s):

| Fermi level into the band (eV) | Holes per cm³ | xx | xy | xz | yy | yz | zz |
| --- | --- | --- | --- | --- | --- | --- | --- |
| −0.290 | 1.22×10¹⁶ | 0.0008 | 0.0005 | 0.0015 | 0.0020 | 0.0005 | 0.0048 |
| −0.270 | 2.65×10¹⁶ | 0.0018 | 0.0011 | 0.0032 | 0.0043 | 0.0011 | 0.0105 |
| −0.250 | 5.75×10¹⁶ | 0.0040 | 0.0025 | 0.0070 | 0.0093 | 0.0024 | 0.0228 |
| −0.230 | 1.25×10¹⁷ | 0.0086 | 0.0054 | 0.0152 | 0.0201 | 0.0051 | 0.0493 |
| −0.210 | 2.70×10¹⁷ | 0.0186 | 0.0116 | 0.0329 | 0.0435 | 0.0111 | 0.1070 |
| −0.190 | 5.86×10¹⁷ | 0.0404 | 0.0252 | 0.0713 | 0.0942 | 0.0241 | 0.2318 |
| −0.170 | 1.27×10¹⁸ | 0.0875 | 0.0545 | 0.1544 | 0.2040 | 0.0522 | 0.5022 |
| −0.150 | 2.75×10¹⁸ | 0.1895 | 0.1181 | 0.3344 | 0.4418 | 0.1129 | 1.0875 |
| −0.130 | 5.95×10¹⁸ | 0.4098 | 0.2553 | 0.7232 | 0.9553 | 0.2443 | 2.3521 |
| −0.110 | 1.28×10¹⁹ | 0.8840 | 0.5503 | 1.5602 | 2.0601 | 0.5270 | 5.0745 |
| −0.090 | 2.77×10¹⁹ | 1.8961 | 1.1789 | 3.3477 | 4.4156 | 1.1305 | 10.8880 |
| −0.070 | 5.90×10¹⁹ | 4.0188 | 2.4920 | 7.1012 | 9.3457 | 2.3975 | 23.0936 |

Between those rows, the 1.0×10¹⁷ holes per cm³ of a net doping of 10¹⁷ have this σ/τ, in the same unit:

```
    0.006899     0.004300     0.012172
    0.004300     0.016087     0.004112
    0.012172     0.004112     0.039591
```

Dividing by ne²/mₑ = 0.2818, also in that unit, gives 1/m in 1/mₑ:

```
    0.02448     0.01526     0.04320
    0.01526     0.05709     0.01459
    0.04320     0.01459     0.14050
```

Its principal masses are 6.3 along [0 0 1], 18 along (0.14, 0.96, −0.24) and over 30 along (0.94, −0.21, −0.28). The conductivity mass of grains side by side is their harmonic mean, 13.5 mₑ. The Fermi level lies 0.236 eV from the edge, inside the gap, where one parabolic band of free electrons would hold 2.75×10¹⁵ per cm³. The density-of-states mass is therefore (1.00×10¹⁷/2.75×10¹⁵)^(2/3) = 11.0 mₑ.

With four different tenths of the k-points left out of the fit, though never the two at the edges, the conductivity mass is 13.51, 13.51, 13.51 and 13.51. Its largest change, 0.0028 mₑ, is taken as the error from the sampling.

For electrons at 300 K, BoltzTraP2 returned these densities and conductivities, with σ/τ in 10¹⁶ S/(m s):

| Fermi level into the band (eV) | Electrons per cm³ | xx | xy | xz | yy | yz | zz |
| --- | --- | --- | --- | --- | --- | --- | --- |
| −0.310 | 1.35×10¹⁶ | 0.0001 | 0.0000 | −0.0002 | 0.0002 | 0.0000 | 0.0004 |
| −0.290 | 2.93×10¹⁶ | 0.0003 | 0.0001 | −0.0004 | 0.0004 | 0.0001 | 0.0009 |
| −0.270 | 6.36×10¹⁶ | 0.0007 | 0.0001 | −0.0009 | 0.0009 | 0.0001 | 0.0019 |
| −0.250 | 1.38×10¹⁷ | 0.0015 | 0.0003 | −0.0019 | 0.0020 | 0.0003 | 0.0041 |
| −0.230 | 2.99×10¹⁷ | 0.0033 | 0.0006 | −0.0040 | 0.0043 | 0.0007 | 0.0089 |
| −0.210 | 6.48×10¹⁷ | 0.0071 | 0.0013 | −0.0088 | 0.0094 | 0.0015 | 0.0193 |
| −0.190 | 1.40×10¹⁸ | 0.0155 | 0.0029 | −0.0190 | 0.0204 | 0.0032 | 0.0417 |
| −0.170 | 3.04×10¹⁸ | 0.0335 | 0.0063 | −0.0412 | 0.0441 | 0.0070 | 0.0904 |
| −0.150 | 6.58×10¹⁸ | 0.0724 | 0.0136 | −0.0890 | 0.0955 | 0.0151 | 0.1955 |
| −0.130 | 1.42×10¹⁹ | 0.1563 | 0.0292 | −0.1921 | 0.2061 | 0.0326 | 0.4218 |
| −0.110 | 3.07×10¹⁹ | 0.3356 | 0.0628 | −0.4124 | 0.4425 | 0.0700 | 0.9053 |
| −0.090 | 6.59×10¹⁹ | 0.7125 | 0.1333 | −0.8755 | 0.9397 | 0.1482 | 1.9215 |

Between those rows, the 1.0×10¹⁷ electrons per cm³ of a net doping of 10¹⁷ have this σ/τ, in the same unit:

```
    0.001102     0.000206    -0.001355
    0.000206     0.001453     0.000230
   -0.001355     0.000230     0.002974
```

Dividing by ne²/mₑ = 0.2818, also in that unit, gives 1/m in 1/mₑ:

```
    0.00391     0.00073    -0.00481
    0.00073     0.00516     0.00082
   -0.00481     0.00082     0.01056
```

Its principal masses are over 30 along [−1 0 1], over 30 along [0 1 0] and over 30 along (0.85, −0.25, 0.46). The conductivity mass of grains side by side is their harmonic mean, 153 mₑ, which says only that the band is flat and its carriers are localised. The Fermi level lies 0.258 eV from the edge, inside the gap, where one parabolic band of free electrons would hold 1.15×10¹⁵ per cm³. The density-of-states mass is therefore (1.00×10¹⁷/1.15×10¹⁵)^(2/3) = 19.6 mₑ.

With four different tenths of the k-points left out of the fit, though never the two at the edges, the conductivity mass is 153.0, 153.1, 152.9 and 153.1. Its largest change, 0.25 mₑ, is taken as the error from the sampling. BoltzTraP2's four fits and sums, for both carriers, took 16 s on 4 CPUs (AMD EPYC).

Hotter carriers reach further from the edge, where a band is no longer a parabola and other valleys begin:

| Carriers | T (K) | Lightest | Middle | Heaviest | Conductivity mass | Density-of-states mass |
| --- | --- | --- | --- | --- | --- | --- |
| holes | 300 | 6.32 | 17.9 | over 30 | 13.5 | 11.0 |
| holes | 600 | 10.7 | over 30 | over 30 | 23.0 | 8.12 |
| holes | 900 | 15.4 | over 30 | over 30 | over 30 | 6.35 |
| electrons | 300 | over 30 | over 30 | over 30 | over 30 | 19.6 |
| electrons | 600 | over 30 | over 30 | over 30 | over 30 | 11.5 |
| electrons | 900 | over 30 | over 30 | over 30 | over 30 | 8.25 |

### The undoped crystal

A band holds carriers as N = 2(m kT/2πħ²)^(3/2) levels at its edge would, with m the density-of-states mass above. Heat then excites nᵢ = √(N_c N_v) exp(−E_g/2kT) of each kind. The gap is 3.955 + 3.915 = 7.870 eV, with the correction from the dielectric-dependent hybrid of r²SCAN, and is kept at its value for atoms at rest. Hybrids differ in how much exact exchange they mix in, and so in the gap. In the calculation of this polymorph's optics, HSE06 widens it by 5.345 − 3.961 = 1.384 eV. That would multiply nᵢ at 300 K by exp((3.915 − 1.384) eV/2kT), which is about 1.8×10²¹, and shows how uncertain nᵢ is.

| T (K) | N_c (per cm³) | N_v (per cm³) | E_g/2kT | nᵢ (per cm³) | Fermi level above the valence top (eV) |
| --- | --- | --- | --- | --- | --- |
| 300 | 2.18×10²¹ | 9.11×10²⁰ | 152.21 | 1.11×10⁻⁴⁵ | 3.924 |
| 600 | 2.78×10²¹ | 1.64×10²¹ | 76.11 | 1.90×10⁻¹² | 3.921 |
| 900 | 3.09×10²¹ | 2.08×10²¹ | 50.74 | 0.234 | 3.920 |

### Limits

A mass's error bar is its largest change when a tenth of the k-points is left out of the fit. That covers the sampling alone, and not the functional or the model. No Boltzmann mobility is given for holes. The holes' conductivity mass is over 3 electron masses, so they would go only about an atomic spacing between collisions, and band transport doesn't describe them. No Boltzmann mobility is given for electrons. The electrons' conductivity mass is over 3 electron masses, so they would go only about an atomic spacing between collisions, and band transport doesn't describe them. Whether the crystal can be doped is a question for its defects.

## Thermoelectric transport in Al5N3P2O12 (S3)

The bands are VASP's, in r²SCAN, with a Hubbard U where the polymorph has one.

The values are those of state S3, which stands for the polymorph. The bands, and any rates of scattering, are those of the calculation of the carriers.

### From the bands alone

The Seebeck coefficient S is the mean entropy that a carrier takes with it, over its charge. It depends on how the time between collisions changes with energy, and not on its size, so with few carriers, all of one kind, the bands nearly settle it. Rigid bands are filled to each doping. Two simple models show how much it hangs on the scattering: one time for all carriers, and a rate in proportion to the density of states, as sound waves give. σ/τ is the conductivity for each second of that one time. A mean S is tr(σS)/tr σ, in which each direction counts by its conductivity, so off-diagonal terms can put it outside the three entries shown. The second model's rate can turn the sign of S, which is that model's doing and no prediction. Where heat excites about as many carriers as the doping gives, electrons and holes cancel in S, which then hangs on the gap and on the ratio of their times.

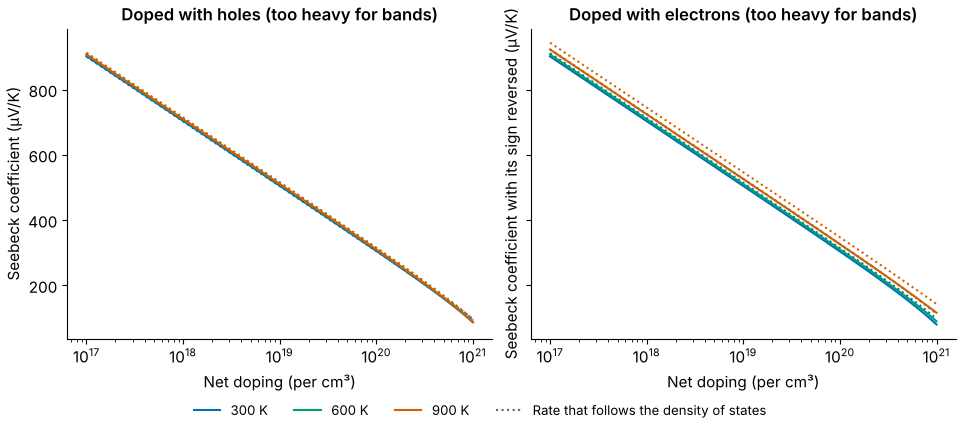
The Seebeck coefficient of Al5N3P2O12 (S3) from its bands alone, for grains side by side. Solid lines give every carrier the same time between collisions, and dotted ones a rate of scattering in proportion to the density of states. Where the carriers are too heavy for bands, the values are only formal.

With holes, which are too heavy for band transport, so that these are formal values, BoltzTraP2's sums give the following, with S in μV/K:

| T (K) | Net doping per cm³ | Fermi level into the band (eV) | S xx | S yy | S zz | Mean S | Mean S in the second model | σ/τ (S/(m s)) |
| --- | --- | --- | --- | --- | --- | --- | --- | --- |
| 300 | 10¹⁷ | −0.236 | +902 | +901 | +904 | +903 | +901 | 2.09×10¹⁴ |
| 300 | 3×10¹⁷ | −0.207 | +807 | +806 | +810 | +808 | +806 | 6.26×10¹⁴ |
| 300 | 10¹⁸ | −0.176 | +704 | +702 | +706 | +704 | +703 | 2.09×10¹⁵ |
| 300 | 3×10¹⁸ | −0.148 | +609 | +607 | +611 | +609 | +608 | 6.25×10¹⁵ |
| 300 | 10¹⁹ | −0.117 | +505 | +504 | +507 | +506 | +504 | 2.08×10¹⁶ |
| 300 | 3×10¹⁹ | −0.088 | +410 | +409 | +412 | +411 | +409 | 6.22×10¹⁶ |
| 300 | 10²⁰ | −0.056 | +305 | +304 | +307 | +306 | +305 | 2.04×10¹⁷ |
| 300 | 3×10²⁰ | −0.025 | +207 | +206 | +209 | +207 | +209 | 5.83×10¹⁷ |
| 300 | 10²¹ | +0.017 | +87 | +89 | +89 | +88 | +96 | 1.60×10¹⁸ |
| 600 | 10¹⁷ | −0.502 | +907 | +908 | +908 | +907 | +912 | 1.22×10¹⁴ |
| 600 | 3×10¹⁷ | −0.445 | +812 | +813 | +813 | +813 | +818 | 3.67×10¹⁴ |
| 600 | 10¹⁸ | −0.383 | +708 | +709 | +709 | +709 | +714 | 1.22×10¹⁵ |
| 600 | 3×10¹⁸ | −0.326 | +614 | +615 | +614 | +614 | +619 | 3.67×10¹⁵ |
| 600 | 10¹⁹ | −0.264 | +510 | +511 | +510 | +510 | +515 | 1.22×10¹⁶ |
| 600 | 3×10¹⁹ | −0.206 | +415 | +416 | +415 | +415 | +420 | 3.64×10¹⁶ |
| 600 | 10²⁰ | −0.143 | +309 | +310 | +310 | +310 | +315 | 1.19×10¹⁷ |
| 600 | 3×10²⁰ | −0.082 | +210 | +211 | +211 | +210 | +216 | 3.40×10¹⁷ |
| 600 | 10²¹ | −0.006 | +87 | +89 | +87 | +87 | +95 | 9.19×10¹⁷ |
| 900 | 10¹⁷ | −0.771 | +909 | +909 | +908 | +908 | +913 | 8.52×10¹³ |
| 900 | 3×10¹⁷ | −0.686 | +814 | +814 | +813 | +813 | +818 | 2.56×10¹⁴ |
| 900 | 10¹⁸ | −0.593 | +711 | +711 | +709 | +709 | +714 | 8.52×10¹⁴ |
| 900 | 3×10¹⁸ | −0.507 | +616 | +616 | +615 | +615 | +620 | 2.55×10¹⁵ |
| 900 | 10¹⁹ | −0.414 | +512 | +512 | +511 | +511 | +516 | 8.50×10¹⁵ |
| 900 | 3×10¹⁹ | −0.328 | +417 | +417 | +416 | +416 | +421 | 2.54×10¹⁶ |
| 900 | 10²⁰ | −0.233 | +312 | +311 | +310 | +310 | +315 | 8.31×10¹⁶ |
| 900 | 3×10²⁰ | −0.143 | +212 | +212 | +211 | +211 | +216 | 2.36×10¹⁷ |
| 900 | 10²¹ | −0.030 | +90 | +89 | +88 | +88 | +94 | 6.34×10¹⁷ |

With four different tenths of the k-points left out of the fit, the mean S at 300 K and 10¹⁹ holes per cm³ is +505.6, +505.5, +505.6 and +505.5.

With electrons, which are too heavy for band transport, so that these are formal values, BoltzTraP2's sums give the following, with S in μV/K:

| T (K) | Net doping per cm³ | Fermi level into the band (eV) | S xx | S yy | S zz | Mean S | Mean S in the second model | σ/τ (S/(m s)) |
| --- | --- | --- | --- | --- | --- | --- | --- | --- |
| 300 | 10¹⁷ | −0.258 | −905 | −904 | −900 | −902 | −911 | 1.84×10¹³ |
| 300 | 3×10¹⁷ | −0.230 | −810 | −809 | −805 | −807 | −817 | 5.53×10¹³ |
| 300 | 10¹⁸ | −0.199 | −707 | −706 | −701 | −703 | −713 | 1.84×10¹⁴ |
| 300 | 3×10¹⁸ | −0.170 | −612 | −611 | −606 | −609 | −618 | 5.53×10¹⁴ |
| 300 | 10¹⁹ | −0.139 | −508 | −507 | −503 | −505 | −514 | 1.84×10¹⁵ |
| 300 | 3×10¹⁹ | −0.111 | −413 | −412 | −407 | −409 | −419 | 5.48×10¹⁵ |
| 300 | 10²⁰ | −0.079 | −307 | −306 | −302 | −304 | −314 | 1.79×10¹⁶ |
| 300 | 3×10²⁰ | −0.049 | −208 | −207 | −202 | −204 | −216 | 5.05×10¹⁶ |
| 300 | 10²¹ | −0.011 | −84 | −83 | −78 | −80 | −97 | 1.32×10¹⁷ |
| 600 | 10¹⁷ | −0.529 | −948 | −905 | −906 | −908 | −924 | 9.30×10¹² |
| 600 | 3×10¹⁷ | −0.472 | −853 | −810 | −811 | −813 | −829 | 2.79×10¹³ |
| 600 | 10¹⁸ | −0.410 | −749 | −706 | −707 | −709 | −725 | 9.29×10¹³ |
| 600 | 3×10¹⁸ | −0.353 | −654 | −612 | −613 | −614 | −631 | 2.79×10¹⁴ |
| 600 | 10¹⁹ | −0.291 | −551 | −508 | −509 | −510 | −527 | 9.27×10¹⁴ |
| 600 | 3×10¹⁹ | −0.234 | −456 | −413 | −414 | −415 | −432 | 2.77×10¹⁵ |
| 600 | 10²⁰ | −0.170 | −352 | −307 | −308 | −310 | −327 | 9.04×10¹⁵ |
| 600 | 3×10²⁰ | −0.111 | −257 | −208 | −209 | −211 | −229 | 2.56×10¹⁶ |
| 600 | 10²¹ | −0.036 | −158 | −84 | −87 | −90 | −113 | 6.73×10¹⁶ |
| 900 | 10¹⁷ | −0.802 | −1026 | −908 | −916 | −923 | −944 | 6.35×10¹² |
| 900 | 3×10¹⁷ | −0.717 | −932 | −813 | −822 | −828 | −849 | 1.90×10¹³ |
| 900 | 10¹⁸ | −0.623 | −828 | −710 | −718 | −724 | −745 | 6.35×10¹³ |
| 900 | 3×10¹⁸ | −0.538 | −733 | −615 | −623 | −630 | −650 | 1.90×10¹⁴ |
| 900 | 10¹⁹ | −0.445 | −630 | −511 | −519 | −526 | −547 | 6.33×10¹⁴ |
| 900 | 3×10¹⁹ | −0.359 | −535 | −416 | −424 | −431 | −452 | 1.89×10¹⁵ |
| 900 | 10²⁰ | −0.264 | −433 | −311 | −319 | −326 | −347 | 6.19×10¹⁵ |
| 900 | 3×10²⁰ | −0.174 | −341 | −211 | −221 | −229 | −251 | 1.76×10¹⁶ |
| 900 | 10²¹ | −0.064 | −252 | −90 | −103 | −116 | −143 | 4.80×10¹⁶ |

With four different tenths of the k-points left out of the fit, the mean S at 300 K and 10¹⁹ electrons per cm³ is −504.6, −504.6, −504.6 and −504.6.

### Limits

The error bar on a Seebeck coefficient from the bands alone is its largest change when a tenth of the k-points is left out of the fit. That covers the sampling alone, and not the functional or the model. No power factor is given for holes. The holes' conductivity mass is over 3 electron masses, so they would go only about an atomic spacing between collisions, and band transport doesn't describe them. No power factor is given for electrons. The electrons' conductivity mass is over 3 electron masses, so they would go only about an atomic spacing between collisions, and band transport doesn't describe them. The holes are so heavy that they may hop, and the Seebeck coefficient of a band then doesn't apply. The electrons are so heavy that they may hop, and the Seebeck coefficient of a band then doesn't apply. The bands are taken as rigid, and as they are at 0 K. Whether the crystal can be doped so far, or survives these temperatures, isn't decided here.
